# Simulated properties of Ca3Cr2Ga2O3F18, polymorph S41

The nominal charges in Ca3Cr2Ga2O3F18 are Ca +2, Cr +6, Ga +3, O -2 and F -1. A structure search gave the polymorphs and their orderings their names. “The learned potential” is the interatomic potential of that search. Our DFT code, like VASP, is a plane-wave DFT code. These logs supplement a report on the compound, whose other calculations supply the inputs that aren't derived here.

S41, an ordered state, as relaxed in r²SCAN+rVV10 with no U, in fractional coordinates:
P1; a 6.879, b 7.253, c 16.998, α 77.8, β 83.3, γ 66.6
Ca 0.876 0.274 0.621
Ca 0.593 0.947 0.984
Ca 0.231 0.136 0.802
Ca 0.374 0.324 0.125
Ca 0.134 0.977 0.454
Ca 0.673 0.040 0.318
Cr 0.027 0.448 0.973
Cr 0.612 0.332 0.796
Cr 0.551 0.431 0.460
Cr 0.066 0.306 0.275
Ga 0.412 0.088 0.623
Ga 0.168 0.778 0.992
Ga 0.893 0.102 0.133
Ga 0.711 0.734 0.495
O 0.003 0.802 0.692
O 0.906 0.724 0.742
O 0.620 0.431 0.865
O 0.529 0.773 0.162
O 0.411 0.724 0.213
O 0.838 0.464 0.269
F 0.912 0.964 0.953
F 0.200 0.033 0.576
F 0.567 0.100 0.848
F 0.942 0.534 0.545
F 0.600 0.171 0.666
F 0.341 0.422 0.773
F 0.170 0.281 0.670
F 0.817 0.214 0.500
F 0.656 0.493 0.707
F 0.401 0.277 0.525
F 0.869 0.873 0.433
F 0.127 0.927 0.079
F 0.556 0.563 0.549
F 0.404 0.916 0.720
F 0.771 0.659 0.943
F 0.185 0.608 0.917
F 0.036 0.326 0.887
F 0.887 0.160 0.774
F 0.643 0.881 0.580
F 0.672 0.062 0.087
F 0.015 0.075 0.321
F 0.321 0.917 0.925
F 0.073 0.222 0.171
F 0.572 0.316 0.370
F 0.666 0.278 0.190
F 0.297 0.237 0.012
F 0.190 0.482 0.225
F 0.866 0.310 0.042
F 0.414 0.596 0.043
F 0.479 0.940 0.436
F 0.036 0.592 0.058
F 0.904 0.901 0.219
F 0.303 0.656 0.430
F 0.720 0.589 0.410
F 0.141 0.297 0.373
F 0.374 0.110 0.257
Ca has 6 to 8 F at 2.17–2.57 Å; Cr has 4 to 6 O/F at 1.52–1.98 Å (uncounted ones from 1.98); Ga has 6 F at 1.82–2.00 Å; O–O contacts of 1.21 Å.
By those neighbours, the Ca polyhedra share corners and edges with one another and form sheets; no two Cr share an anion; the Ga polyhedra share corners with one another and form isolated groups. All the bonds between cations and anions together form isolated groups and a three-dimensional network.

A calculation below may use another cell or other axes, or relax the structure again.

## Magnetism of Ca3Cr2Ga2O3F18, polymorph S41

These runs look for the magnetic ground state. They fix a Hubbard U, try several fillings of the open shells, and go on to compare spin orders where there are any to compare.

Starting structure, polymorph S41, as r²SCAN+rVV10 relaxed it
atoms  volume (Å³ an atom)
56     13.575

Our DFT code, linear response in r²SCAN+U, polymorph S41, in a first state, with U in = Cr 4.0 eV, cell repeated 1×1×1
Crystal: 56 atoms, lattice volume = 760.193 Å³
Cr (atom 48 and its equivalents): n₀ = 3.9671, χ₀ = -0.1601 eV⁻¹, χ = -0.1065 eV⁻¹, U = 3.147 eV
Cr (atom 49 and its equivalents): n₀ = 4.0391, χ₀ = -0.4285 eV⁻¹, χ = -0.1293 eV⁻¹, U = 5.401 eV
Cr (atom 50 and its equivalents): n₀ = 3.9568, χ₀ = -0.1609 eV⁻¹, χ = -0.1070 eV⁻¹, U = 3.131 eV
Cr (atom 51 and its equivalents): n₀ = 4.0372, χ₀ = -0.4290 eV⁻¹, χ = -0.1274 eV⁻¹, U = 5.516 eV

Our DFT code, linear response in r²SCAN+U, polymorph S41, in the lowest state of the search below, with U in = Cr 4.3 eV, cell repeated 1×1×1
Crystal: 56 atoms, lattice volume = 760.193 Å³
Cr (atom 48 and its equivalents): n₀ = 3.9588, χ₀ = -0.1583 eV⁻¹, χ = -0.1056 eV⁻¹, U = 3.147 eV
Cr (atom 49 and its equivalents): n₀ = 4.0336, χ₀ = -0.4252 eV⁻¹, χ = -0.1289 eV⁻¹, U = 5.407 eV
Cr (atom 50 and its equivalents): n₀ = 3.9485, χ₀ = -0.1590 eV⁻¹, χ = -0.1061 eV⁻¹, U = 3.131 eV
Cr (atom 51 and its equivalents): n₀ = 4.0319, χ₀ = -0.4214 eV⁻¹, χ = -0.1268 eV⁻¹, U = 5.510 eV

U by element, polymorph S41. The U used comes from the state before the last search, as the mean over that element's sites, and the last column is how far it moves when recalculated in that search's lowest state
element  U used (eV)  from             change (eV)
Cr       4.3          linear response  0.0

Occupation-matrix control in r²SCAN+U, polymorph S41, Cr with 0 electrons on two of the cell's four Cr ions, over which the whole cell's energy is shared, while the others start as they last ended: 1 of 1 starts converged (the shell has 1 high-spin filling), and the lowest 1 are listed. Heights are counted from the state that the search began with, which lies below them all
start           above lowest (eV an ion)  gap (eV)  moments (μB)
↑ none, ↓ none  1.5434                    1.04      O |m| 0.00 to 0.58 Cr |m| 0.79 to 1.18

Occupation-matrix control in r²SCAN+U, polymorph S41, Cr with 1 electrons on two of the cell's four Cr ions, over which the whole cell's energy is shared, while the others start as they last ended: 5 of 5 starts converged (the shell has 5 high-spin fillings), and the lowest 5 are listed
start            above lowest (eV an ion)  gap (eV)  moments (μB)
↑ xy, ↓ none     0.0000                    1.06      O |m| 0.36 to 0.59 Cr |m| 1.02 to 2.38
↑ xz, ↓ none     0.0000                    1.06      O |m| 0.36 to 0.59 Cr |m| 1.03 to 2.38
↑ yz, ↓ none     0.0000                    1.06      O |m| 0.36 to 0.59 Cr |m| 1.03 to 2.38
↑ z2, ↓ none     0.0000                    1.06      O |m| 0.36 to 0.59 Cr |m| 1.02 to 2.38
↑ x2-y2, ↓ none  0.8945                    0.10      O |m| 0.10 to 0.59 Cr |m| 0.87 to 2.38

Our DFT code, U-ramping in r²SCAN+U, polymorph S41 (some columns)
ramp step   1: up U = 0.0000 eV  F+E_penalty+E_count = -72234.08969485 eV  (n_scf = 29, accepted)
ramp step   2: up U = 0.2500 eV  F+E_penalty+E_count = -72233.33519515 eV  (n_scf = 13, accepted)
ramp step   3: up U = 0.5000 eV  F+E_penalty+E_count = -72232.58338573 eV  (n_scf = 14, accepted)
ramp step   4: up U = 1.0000 eV  F+E_penalty+E_count = -72231.08792928 eV  (n_scf = 16, accepted)
ramp step   5: up U = 1.5000 eV  F+E_penalty+E_count = -72229.60363281 eV  (n_scf = 16, accepted)
ramp step   6: up U = 2.2500 eV  F+E_penalty+E_count = -72227.39924114 eV  (n_scf = 18, accepted)
ramp step   7: up U = 3.0000 eV  F+E_penalty+E_count = -72225.22355062 eV  (n_scf = 18, accepted)
ramp step   8: up U = 3.7500 eV  F+E_penalty+E_count = -72223.07989710 eV  (n_scf = 17, accepted)
ramp step   9: up U = 4.3000 eV  F+E_penalty+E_count = -72221.53055812 eV  (n_scf = 18, accepted)

The routes to the ground state at that U, polymorph S41. Each is named for its start, which the run is free to leave. The fillings tried have the nominal charge's count of electrons, or one within an electron of it. Where none of them beat the state that the search began with, an element's lowest filling is that state's
route                          E (eV)        gap (eV)  moments (μB)
lowest of all                  -72221.53056  1.061     O +0.56,+0.58,-0.36,+0.54,+0.59,-0.51 Cr +2.37,+1.03,+2.38,+1.18
each element's lowest filling  -72221.53054  1.063     O +0.56,+0.58,-0.36,+0.54,+0.59,-0.51 Cr +2.37,+1.03,+2.38,+1.18
Our code's search              -72221.53056  1.061     O +0.56,+0.58,-0.36,+0.54,+0.59,-0.51 Cr +2.37,+1.03,+2.38,+1.18
U-ramping                      -72221.53056  1.061     O +0.56,+0.58,-0.36,+0.54,+0.59,-0.51 Cr +2.37,+1.03,+2.38,+1.18

The state that goes on, after relaxation of the cell and atoms in r²SCAN+U+D4, polymorph S41
state      atoms  volume (Å³ an atom)  space group  E (eV)        gap (eV)  moments (μB)
filling 1  56     13.747               P1           -72224.54594  0.572     O +0.56,+0.58,-0.41,+0.54,+0.59,-0.86 Cr +2.38,+1.08,+2.40,+1.59

The primitive cell to which the supercells and wavevectors below refer, and its spins, polymorph S41
a =   6.8777  -0.0043   0.0065  (Å; length 6.878)
b =   2.8775   6.7071  -0.0238  (Å; length 7.298)
c =   1.9863   3.0111  16.6734  (Å; length 17.059)
element  fractional position   moment (μB)
O        0.0016 0.7986 0.6925  +0.56
O        0.5358 0.7608 0.1674  +0.54
Cr       0.0251 0.4499 0.9727  +2.38
Cr       0.6120 0.3349 0.7956  +1.08
Cr       0.5520 0.4309 0.4590  +2.40
Cr       0.0771 0.2941 0.2754  +1.58

Collinear spin orders in r²SCAN+U, polymorph S41, with each oxygen molecule as one spin at its centre: the lowest 14 of 38, each against parallel spins in its own supercell (rows of the matrix on the primitive cell)
supercell    spins         above parallel (meV a primitive cell)  gap (eV)
100/010/002  uduudddudduu  0.003                                  0.57
100/010/002  uuuuuudddddd  0.158                                  0.57
100/010/001  uduudd        0.159                                  0.57
101/011/002  uuuuududuudu  1.429                                  0.58
100/010/001  uddudd        2.570                                  0.58
100/010/001  uuduuu        2.698                                  0.58
101/010/002  udddduduuuud  3.229                                  0.58
110/020/001  uddududuuuud  3.510                                  0.57
101/011/002  uuuuuddddddu  4.338                                  0.57
110/020/001  uduudududdud  4.343                                  0.57
110/020/001  uuuuuddddddu  4.490                                  0.57
101/011/002  uduudududdud  4.496                                  0.57
100/010/001  uudddu        6.651                                  0.55
101/010/002  uuudddddduuu  6.907                                  0.56

The order that is called the lowest from here on, polymorph S41
uuuuuu in 100/010/001

The lowest order after its own relaxation in r²SCAN+U+D4, polymorph S41
state         atoms  volume (Å³ an atom)  space group  E (eV)        gap (eV)  moments (μB)
lowest order  56     13.747               P1           -72224.54594  0.572     O +0.56,+0.58,-0.41,+0.54,+0.59,-0.86 Cr +2.38,+1.08,+2.40,+1.59



Our DFT code, the lowest of the runs with spin–orbit coupling, polymorph S41. Fully relativistic potentials give this energy a zero of its own.
r²SCAN+U gives a shell that isn't half full too little orbital moment, in an f shell by several times, so its orbital and total moments here are unreliable
Magnetization: |M| = 11.9970 μB,  M = (-8.0889, -3.6287, +8.0827) μB
E sigma→0 (E₀):  -72202.542186 eV
--- Hubbard shell moments (per corrected site; Tr N in electrons; μ in μ_B) ---
  shell 0 (Cr): Tr N=3.9457  μ_S=(-1.8962, -0.8508, +1.8948)  μ_L=(+0.0188, +0.0083, -0.0194)  μ=(-1.8773, -0.8425, +1.8754)
  shell 1 (Cr): Tr N=4.0258  μ_S=(-1.0145, -0.4552, +1.0138)  μ_L=(+0.0089, +0.0030, -0.0109)  μ=(-1.0056, -0.4522, +1.0028)
  shell 2 (Cr): Tr N=3.9357  μ_S=(-1.8960, -0.8507, +1.8947)  μ_L=(+0.0193, +0.0083, -0.0194)  μ=(-1.8767, -0.8424, +1.8752)
  shell 3 (Cr): Tr N=4.0166  μ_S=(-1.4339, -0.6431, +1.4327)  μ_L=(+0.0134, +0.0039, -0.0122)  μ=(-1.4205, -0.6392, +1.4205)

Our DFT code, high-frequency dielectric response in HSE06, polymorph S41
The run left the spins that it started with, so it sets no share of exact exchange, and the final method is HSE06+D4.

On the structure relaxed in HSE06+D4, polymorph S41 (56 atoms, P1, 13.915 Å³ an atom). The gaps are between the points of a coarse k-mesh, and so are upper limits
method and order        E (eV)        gap (eV)  net moment (μB)  moments (μB)
HSE06+D4, lowest order  -72091.64038  2.886     10.0             O +0.55,+0.56,-0.19,-0.01,+0.00,-0.27 Cr +2.36,+0.82,+2.37,+0.90
runs in which some moments turned over or changed size, to under a third, and which so ended in another state than they started in: that relaxation; the first row
runs in which an O₂ molecule lost its spin, a fault of convergence that leaves the energy too high and can make the gap far too small: the first row

The lowest order's own cell after that relaxation, and its moments over 0.3 μB, polymorph S41. Some moments turned over or were lost in that relaxation, so this is no longer the lowest order
a =   6.8985  -0.0024   0.0194  (Å; length 6.898)
b =   2.8880   6.7317  -0.0437  (Å; length 7.325)
c =   2.0243   2.9598  16.7603  (Å; length 17.140)
element  fractional position   moment (μB)
O        0.0059 0.7877 0.6932  +0.55
O        0.9135 0.7204 0.7467  +0.56
O        0.5325 0.7652 0.1658  +0.53
O        0.4163 0.7243 0.2169  +0.57
Cr       0.0301 0.4461 0.9742  +2.36
Cr       0.6140 0.3328 0.7979  +0.82
Cr       0.5473 0.4336 0.4600  +2.37
Cr       0.0681 0.3021 0.2750  +0.90

### Limits

An order is the lowest only among the collinear ones that were tried, and on the one state of the open shells that they started from. Any temperature is for classical spins with fitted couplings. For an open f shell that isn't half filled, those leave out the shell's large anisotropy, and the temperature is no prediction.

## Charges and bonding of Ca3Cr2Ga2O3F18 in polymorph S41

It is one ordered structure, in space group P1.

Bader's analysis divides space at the surfaces across which the electron density has no gradient, so that each nucleus has a basin. The basins were found in the density of all electrons, rebuilt from the projector-augmented waves, with the weights of Yu and Trinkle in critic2. The smooth valence density was then added up in them, since a grid can't resolve the cusps at the nuclei.

The cell has 56 atoms, and these vectors in Å, which fix the axes x, y and z and all fractional coordinates: a₁ = (6.8787, 0.0000, 0.0000); a₂ = (2.8821, 6.6555, 0.0000); a₃ = (1.9728, 3.0541, 16.6049). The density is that of r²SCAN+rVV10 in VASP at 600 eV, on a 3×3×1 mesh of k-points, and is tabulated on a grid of 120×128×288 points. A Hubbard U − J of 2.2 eV on the d shell of Cr is added, as calculated in VASP for this composition, chosen within the range tried to match HSE06's moment, and the structure is kept as it was relaxed, without a U and with the relaxation's own spins. The spins are in the lowest collinear order that was found for a cell of 56 atoms, with all parallel.

```
       N       E                     dE             d eps       ncg     rms          rms(c)
DAV:   1     0.124308297318E+05    0.12431E+05   -0.21543E+05  5952   0.218E+03
DAV:   2     0.226386651750E+04   -0.10167E+05   -0.98251E+04  7116   0.110E+03
DAV:   3    -0.166683412785E+03   -0.24305E+04   -0.22590E+04 10368   0.586E+02
DAV:   4    -0.638249060767E+03   -0.47157E+03   -0.45129E+03 11360   0.331E+02
DAV:   5    -0.710691404162E+03   -0.72442E+02   -0.69760E+02 11360   0.144E+02
DAV:   6    -0.725655159365E+03   -0.14964E+02   -0.14414E+02 11360   0.765E+01    0.771E+01
DAV:   7    -0.491025177946E+03    0.23463E+03   -0.28437E+02 10312   0.963E+01    0.471E+01
DAV:   8    -0.484780790075E+03    0.62444E+01   -0.11704E+02 11144   0.596E+01    0.461E+01
DAV:   9    -0.475139968169E+03    0.96408E+01   -0.17930E+01 11056   0.356E+01    0.356E+01
DAV:  10    -0.477657449834E+03   -0.25175E+01   -0.56551E+00 11176   0.164E+01    0.298E+01
DAV:  11    -0.480167727253E+03   -0.25103E+01   -0.87780E+00 10352   0.209E+01    0.166E+01
DAV:  12    -0.480158701556E+03    0.90257E-02   -0.80052E+00 10600   0.183E+01    0.118E+01
DAV:  13    -0.480758219522E+03   -0.59952E+00   -0.28924E+00 10848   0.215E+01    0.386E+00
DAV:  14    -0.480715136507E+03    0.43083E-01   -0.76485E-01 11296   0.540E+00    0.292E+00
DAV:  15    -0.480759005213E+03   -0.43869E-01   -0.13900E-01 11000   0.517E+00    0.990E-01
DAV:  16    -0.480759979507E+03   -0.97429E-03   -0.50690E-02 11144   0.128E+00    0.817E-01
DAV:  17    -0.480760978728E+03   -0.99922E-03   -0.88301E-03 11288   0.730E-01    0.620E-01
DAV:  18    -0.480758770393E+03    0.22083E-02   -0.10232E-02 10312   0.112E+00    0.344E-01
DAV:  19    -0.480759407174E+03   -0.63678E-03   -0.58119E-03 10936   0.566E-01    0.211E-01
DAV:  20    -0.480759064841E+03    0.34233E-03   -0.19853E-03 11296   0.274E-01    0.214E-01
DAV:  21    -0.480758747589E+03    0.31725E-03   -0.71179E-04 10328   0.189E-01    0.195E-01
DAV:  22    -0.480757879488E+03    0.86810E-03   -0.39221E-04  7592   0.307E-01    0.915E-02
DAV:  23    -0.480757771635E+03    0.10785E-03   -0.82256E-04 10424   0.177E-01    0.602E-02
DAV:  24    -0.480757431385E+03    0.34025E-03   -0.12055E-04  5984   0.198E-01    0.309E-02
DAV:  25    -0.480757256164E+03    0.17522E-03   -0.44234E-04  9480   0.204E-01    0.426E-02
DAV:  26    -0.480757295761E+03   -0.39597E-04   -0.38216E-04  9672   0.106E-01    0.293E-02
DAV:  27    -0.480757250145E+03    0.45616E-04   -0.23350E-05  4976   0.601E-02    0.235E-02
DAV:  28    -0.480757172746E+03    0.77399E-04   -0.18875E-05  4960   0.109E-01    0.264E-02
DAV:  29    -0.480757182518E+03   -0.97720E-05   -0.20143E-04  8336   0.736E-02    0.220E-02
DAV:  30    -0.480757183050E+03   -0.53176E-06   -0.31047E-05  4816   0.557E-02
   1 F= -.48075718E+03 E0= -.48075718E+03  d E =-.134103E-10  mag=    12.0003
```

This is critic2's table, with the atoms in order of atomic number. Volumes are in bohr³, each of 0.14818 Å³. The last column has the valence electrons in each basin, and the columns cp, ncp and mult, which label the sites, aren't used. Nor are Pop and Lap, the sums of the whole density and its Laplacian, which the cusps spoil.

```
* Integrated atomic properties
# Integrable properties 1 to 4
# Id   cp   ncp   Name  Z   mult     Volume            Pop             Lap          electrons
  1    1    1      O    8   --   1.20842671E+02  8.02746993E+00 -1.68963814E-01  6.02775898E+00
  2    2    2      O    8   --   1.16842845E+02  7.96694639E+00 -8.85202699E-02  5.97299529E+00
  3    3    3      O    8   --   1.19191778E+02  8.47390221E+00 -3.82412083E-01  6.48421924E+00
  4    4    4      O    8   --   1.06426057E+02  8.04550389E+00  3.28115406E-02  6.05585922E+00
  5    5    5      O    8   --   1.07737594E+02  7.92854863E+00 -3.87161767E-01  5.94445901E+00
  6    6    6      O    8   --   1.03451286E+02  8.44854953E+00 -6.61455718E-02  6.47515582E+00
  7    7    7      F    9   --   9.87406656E+01  9.72481222E+00 -1.58955347E-01  7.76433676E+00
  8    8    8      F    9   --   1.04805831E+02  9.85439471E+00 -6.14790572E-01  7.79711248E+00
  9    9    9      F    9   --   9.65030998E+01  9.77386654E+00  4.18550827E-01  7.71295147E+00
  10   10   10     F    9   --   1.12483856E+02  9.78163807E+00  1.19745603E-01  7.75252583E+00
  11   11   11     F    9   --   9.61737161E+01  9.85186101E+00  1.42353933E+00  7.79312302E+00
  12   12   12     F    9   --   1.02162624E+02  9.61555660E+00 -8.38112283E-01  7.62427042E+00
  13   13   13     F    9   --   9.82511124E+01  9.80404022E+00  1.25532417E+00  7.78382808E+00
  14   14   14     F    9   --   9.42560832E+01  9.79947231E+00 -1.01100855E+00  7.79053408E+00
  15   15   15     F    9   --   1.00503473E+02  9.60205343E+00 -2.77652069E-01  7.62342776E+00
  16   16   16     F    9   --   9.47321359E+01  9.72191956E+00  2.78474603E-01  7.73304137E+00
  17   17   17     F    9   --   9.71300254E+01  9.77028397E+00  1.40174335E+00  7.77937926E+00
  18   18   18     F    9   --   9.12619402E+01  9.75654184E+00  3.16101765E-01  7.75463005E+00
  19   19   19     F    9   --   1.00380355E+02  9.81426537E+00 -2.25957043E-01  7.75414729E+00
  20   20   20     F    9   --   1.21841732E+02  9.73282437E+00 -1.05495983E-02  7.76483749E+00
  21   21   21     F    9   --   1.03934216E+02  9.69274577E+00  2.80109429E-01  7.73114797E+00
  22   22   22     F    9   --   1.03193401E+02  9.78522843E+00 -3.16918994E-01  7.72672443E+00
  23   23   23     F    9   --   9.74895797E+01  9.70463427E+00 -1.15595010E-01  7.73687951E+00
  24   24   24     F    9   --   1.00221726E+02  9.69837842E+00  1.73920569E+00  7.70630543E+00
  25   25   25     F    9   --   9.63718477E+01  9.79319743E+00 -6.78829407E-02  7.74885254E+00
  26   26   26     F    9   --   9.41740379E+01  9.80453271E+00  1.41849584E+00  7.79659014E+00
  27   27   27     F    9   --   9.08029834E+01  9.67095099E+00  2.04545901E+00  7.70421710E+00
  28   28   28     F    9   --   9.80218866E+01  9.74563834E+00 -5.87207872E-01  7.78291674E+00
  29   29   29     F    9   --   8.53085973E+01  9.72531668E+00 -2.07345103E+00  7.74510527E+00
  30   30   30     F    9   --   1.02692332E+02  9.69924697E+00  4.77312286E-01  7.73811673E+00
  31   31   31     F    9   --   9.25852823E+01  9.75734169E+00 -1.45960057E-01  7.77985814E+00
  32   32   32     F    9   --   9.70200547E+01  9.76356048E+00  8.43561515E-01  7.79414536E+00
  33   33   33     F    9   --   1.02370161E+02  9.65443342E+00  1.48811838E-01  7.65963579E+00
  34   34   34     F    9   --   9.27255878E+01  9.74794363E+00 -3.39230593E-01  7.73167209E+00
  35   35   35     F    9   --   1.03374550E+02  9.75317746E+00  3.08751306E-02  7.76708285E+00
  36   36   36     F    9   --   9.05540946E+01  9.75801516E+00 -2.58330957E-01  7.78569492E+00
  37   37   37     F    9   --   9.70866523E+01  9.77195175E+00  4.41901237E-02  7.76709894E+00
  38   38   38     F    9   --   1.14707481E+02  9.73689509E+00  3.07631905E-02  7.75127065E+00
  39   39   39     F    9   --   1.22049971E+02  9.76307112E+00 -3.92572873E-02  7.73871079E+00
  40   40   40     F    9   --   9.92909077E+01  9.73058582E+00  8.18858996E-02  7.73826128E+00
  41   41   41     F    9   --   1.06397016E+02  9.61417511E+00  7.82757460E-01  7.62468606E+00
  42   42   42     F    9   --   9.88814981E+01  9.90688855E+00  2.22892750E-01  7.79086630E+00
  43   43   43     Ca   20  --   7.74212902E+01  1.92972594E+01 -1.64722982E+00  8.30228731E+00
  44   44   44     Ca   20  --   8.46016691E+01  1.81304784E+01  3.80114407E-01  8.28307407E+00
  45   45   45     Ca   20  --   8.16221414E+01  1.84985878E+01 -8.15311742E-01  8.29227044E+00
  46   46   46     Ca   20  --   7.68180803E+01  1.82632642E+01 -8.56232965E-02  8.30736810E+00
  47   47   47     Ca   20  --   8.49231529E+01  1.87073554E+01 -8.20333442E-01  8.28052721E+00
  48   48   48     Ca   20  --   8.31929888E+01  1.84648327E+01 -2.45345676E+00  8.29025595E+00
  49   49   49     Cr   24  --   5.02684182E+01  2.14337280E+01  2.15722040E-02  1.19110199E+01
  50   50   50     Cr   24  --   4.60454521E+01  2.13419064E+01  1.41872121E-01  1.17165836E+01
  51   51   51     Cr   24  --   5.07240461E+01  2.14776032E+01  1.57196372E-01  1.19058594E+01
  52   52   52     Cr   24  --   4.27722228E+01  2.21231001E+01 -2.43214856E-01  1.16954696E+01
  53   53   53     Ga   31  --   4.46537963E+01  2.77571679E+01  6.66306824E-02  1.08110976E+01
  54   54   54     Ga   31  --   4.46941663E+01  2.87411008E+01  1.09982026E-01  1.08284070E+01
  55   55   55     Ga   31  --   4.49301334E+01  3.08440234E+01 -6.70959701E-02  1.08140522E+01
  56   56   56     Ga   31  --   4.43917785E+01  2.77531881E+01  3.63504275E-02  1.08272965E+01
------------------------------------------------------------------------------------------------
  Sum                            5.13003208E+03  7.12605956E+02 -7.87883647E-13  4.56000001E+02
```

critic2 took 13.3 s, reading the grids included, with 16 threads (Intel(R) Xeon(R) Processor).

The basins hold 456.000 of the cell's 456 valence electrons, and fill 760.19 of its 760.19 Å³. An atom's charge is the valence count that the calculation gives it, less the electrons N in its basin. Its radius is that of a sphere of the basin's volume.

The moments are sums of VASP's spin density in soft-edged spheres round the atoms, as large as can be without overlapping (radii O 0.55 Å, Cr 0.69 Å). They miss the spin between the spheres, so they can lie below VASP's projected moments.

| Site | Atoms | Fractional position | Valence | N | Charge (e) | Volume (Å³) | Radius (Å) | Moment in a sphere (μB) |
| --- | --- | --- | --- | --- | --- | --- | --- | --- |
| Ca1 | 1 | 0.876 0.274 0.621 | 10 | 8.302 | +1.698 | 11.47 | 1.40 | 0.00 |
| Ca2 | 1 | 0.593 0.947 0.984 | 10 | 8.283 | +1.717 | 12.54 | 1.44 | 0.00 |
| Ca3 | 1 | 0.231 0.136 0.802 | 10 | 8.292 | +1.708 | 12.10 | 1.42 | 0.00 |
| Ca4 | 1 | 0.374 0.324 0.125 | 10 | 8.307 | +1.693 | 11.38 | 1.40 | 0.00 |
| Ca5 | 1 | 0.134 0.977 0.454 | 10 | 8.280 | +1.720 | 12.58 | 1.44 | 0.00 |
| Ca6 | 1 | 0.673 0.040 0.318 | 10 | 8.290 | +1.710 | 12.33 | 1.43 | 0.00 |
| Cr1 | 1 | 0.027 0.448 0.973 | 14 | 11.911 | +2.089 | 7.45 | 1.21 | +1.99 |
| Cr2 | 1 | 0.612 0.332 0.796 | 14 | 11.717 | +2.283 | 6.82 | 1.18 | +0.89 |
| Cr3 | 1 | 0.551 0.431 0.460 | 14 | 11.906 | +2.094 | 7.52 | 1.22 | +2.00 |
| Cr4 | 1 | 0.066 0.306 0.275 | 14 | 11.695 | +2.305 | 6.34 | 1.15 | +0.96 |
| Ga1 | 1 | 0.412 0.088 0.623 | 13 | 10.811 | +2.189 | 6.62 | 1.16 | 0.00 |
| Ga2 | 1 | 0.168 0.778 0.992 | 13 | 10.828 | +2.172 | 6.62 | 1.16 | 0.00 |
| Ga3 | 1 | 0.893 0.102 0.133 | 13 | 10.814 | +2.186 | 6.66 | 1.17 | 0.00 |
| Ga4 | 1 | 0.711 0.734 0.495 | 13 | 10.827 | +2.173 | 6.58 | 1.16 | 0.00 |
| O1 | 1 | 0.003 0.802 0.692 | 6 | 6.028 | -0.028 | 17.91 | 1.62 | +0.56 |
| O2 | 1 | 0.906 0.724 0.742 | 6 | 5.973 | +0.027 | 17.31 | 1.60 | +0.59 |
| O3 | 1 | 0.620 0.431 0.865 | 6 | 6.484 | -0.484 | 17.66 | 1.62 | -0.17 |
| O4 | 1 | 0.529 0.773 0.162 | 6 | 6.056 | -0.056 | 15.77 | 1.56 | +0.55 |
| O5 | 1 | 0.411 0.724 0.213 | 6 | 5.944 | +0.056 | 15.97 | 1.56 | +0.60 |
| O6 | 1 | 0.838 0.464 0.269 | 6 | 6.475 | -0.475 | 15.33 | 1.54 | -0.23 |
| F1 | 1 | 0.912 0.964 0.953 | 7 | 7.764 | -0.764 | 14.63 | 1.52 | 0.00 |
| F2 | 1 | 0.200 0.033 0.576 | 7 | 7.797 | -0.797 | 15.53 | 1.55 | 0.00 |
| F3 | 1 | 0.567 0.100 0.848 | 7 | 7.713 | -0.713 | 14.30 | 1.51 | +0.01 |
| F4 | 1 | 0.942 0.534 0.545 | 7 | 7.753 | -0.753 | 16.67 | 1.58 | 0.00 |
| F5 | 1 | 0.600 0.171 0.666 | 7 | 7.793 | -0.793 | 14.25 | 1.50 | 0.00 |
| F6 | 1 | 0.341 0.422 0.773 | 7 | 7.624 | -0.624 | 15.14 | 1.53 | +0.02 |
| F7 | 1 | 0.170 0.281 0.670 | 7 | 7.784 | -0.784 | 14.56 | 1.51 | 0.00 |
| F8 | 1 | 0.817 0.214 0.500 | 7 | 7.790 | -0.790 | 13.97 | 1.49 | +0.01 |
| F9 | 1 | 0.656 0.493 0.707 | 7 | 7.623 | -0.623 | 14.89 | 1.53 | +0.02 |
| F10 | 1 | 0.401 0.277 0.525 | 7 | 7.733 | -0.733 | 14.04 | 1.50 | +0.02 |
| F11 | 1 | 0.869 0.873 0.433 | 7 | 7.779 | -0.779 | 14.39 | 1.51 | 0.00 |
| F12 | 1 | 0.127 0.927 0.079 | 7 | 7.755 | -0.755 | 13.52 | 1.48 | 0.00 |
| F13 | 1 | 0.556 0.563 0.549 | 7 | 7.754 | -0.754 | 14.87 | 1.53 | 0.00 |
| F14 | 1 | 0.404 0.916 0.720 | 7 | 7.765 | -0.765 | 18.06 | 1.63 | 0.00 |
| F15 | 1 | 0.771 0.659 0.943 | 7 | 7.731 | -0.731 | 15.40 | 1.54 | +0.02 |
| F16 | 1 | 0.185 0.608 0.917 | 7 | 7.727 | -0.727 | 15.29 | 1.54 | +0.01 |
| F17 | 1 | 0.036 0.326 0.887 | 7 | 7.737 | -0.737 | 14.45 | 1.51 | +0.03 |
| F18 | 1 | 0.887 0.160 0.774 | 7 | 7.706 | -0.706 | 14.85 | 1.52 | +0.01 |
| F19 | 1 | 0.643 0.881 0.580 | 7 | 7.749 | -0.749 | 14.28 | 1.51 | 0.00 |
| F20 | 1 | 0.672 0.062 0.087 | 7 | 7.797 | -0.797 | 13.96 | 1.49 | 0.00 |
| F21 | 1 | 0.015 0.075 0.321 | 7 | 7.704 | -0.704 | 13.46 | 1.48 | +0.01 |
| F22 | 1 | 0.321 0.917 0.925 | 7 | 7.783 | -0.783 | 14.53 | 1.51 | 0.00 |
| F23 | 1 | 0.073 0.222 0.171 | 7 | 7.745 | -0.745 | 12.64 | 1.45 | 0.00 |
| F24 | 1 | 0.572 0.316 0.370 | 7 | 7.738 | -0.738 | 15.22 | 1.54 | +0.02 |
| F25 | 1 | 0.666 0.278 0.190 | 7 | 7.780 | -0.780 | 13.72 | 1.49 | 0.00 |
| F26 | 1 | 0.297 0.237 0.012 | 7 | 7.794 | -0.794 | 14.38 | 1.51 | +0.01 |
| F27 | 1 | 0.190 0.482 0.225 | 7 | 7.660 | -0.660 | 15.17 | 1.54 | +0.03 |
| F28 | 1 | 0.866 0.310 0.042 | 7 | 7.732 | -0.732 | 13.74 | 1.49 | +0.01 |
| F29 | 1 | 0.414 0.596 0.043 | 7 | 7.767 | -0.767 | 15.32 | 1.54 | 0.00 |
| F30 | 1 | 0.479 0.940 0.436 | 7 | 7.786 | -0.786 | 13.42 | 1.47 | 0.00 |
| F31 | 1 | 0.036 0.592 0.058 | 7 | 7.767 | -0.767 | 14.39 | 1.51 | 0.00 |
| F32 | 1 | 0.904 0.901 0.219 | 7 | 7.751 | -0.751 | 17.00 | 1.60 | 0.00 |
| F33 | 1 | 0.303 0.656 0.430 | 7 | 7.739 | -0.739 | 18.09 | 1.63 | +0.03 |
| F34 | 1 | 0.720 0.589 0.410 | 7 | 7.738 | -0.738 | 14.71 | 1.52 | 0.00 |
| F35 | 1 | 0.141 0.297 0.373 | 7 | 7.625 | -0.625 | 15.77 | 1.56 | +0.02 |
| F36 | 1 | 0.374 0.110 0.257 | 7 | 7.791 | -0.791 | 14.65 | 1.52 | 0.00 |

For an error bar the charges were found again in r²SCAN+U with lighter settings: 500 eV, a 2×2×1 mesh, a grid of 96×100×240 points and no rVV10.

```
* Integrated atomic properties
# Integrable properties 1 to 4
# Id   cp   ncp   Name  Z   mult     Volume            Pop             Lap          electrons
  1    1    1      O    8   --   1.20719381E+02  8.05367021E+00 -1.74223462E-01  6.02798988E+00
  2    2    2      O    8   --   1.16795119E+02  7.96089082E+00  4.79410048E-02  5.97252100E+00
  3    3    3      O    8   --   1.19098497E+02  8.44573525E+00  2.46089891E-01  6.47857021E+00
  4    4    4      O    8   --   1.06453536E+02  8.11454786E+00 -1.17369114E-01  6.05587420E+00
  5    5    5      O    8   --   1.07804094E+02  7.92163165E+00  4.12366550E-01  5.94437457E+00
  6    6    6      O    8   --   1.03365895E+02  8.41466540E+00 -1.83454073E-01  6.46961164E+00
  7    7    7      F    9   --   9.84989950E+01  9.71978445E+00  9.06839008E-01  7.76398911E+00
  8    8    8      F    9   --   1.04174619E+02  9.75649360E+00 -9.03423567E-02  7.79643726E+00
  9    9    9      F    9   --   9.63020909E+01  9.64940285E+00  1.61461795E+00  7.71157086E+00
  10   10   10     F    9   --   1.11972145E+02  9.69193244E+00  2.78186793E-01  7.75097948E+00
  11   11   11     F    9   --   9.61157669E+01  9.80354123E+00 -5.62667568E-02  7.79227037E+00
  12   12   12     F    9   --   1.01890934E+02  9.57710456E+00 -1.13725850E-01  7.62139421E+00
  13   13   13     F    9   --   9.80584551E+01  9.80397397E+00  7.49531202E-01  7.78356732E+00
  14   14   14     F    9   --   9.40699612E+01  9.75666141E+00 -9.87067420E-01  7.79023131E+00
  15   15   15     F    9   --   1.00641400E+02  9.60137450E+00  8.17584693E-02  7.62169257E+00
  16   16   16     F    9   --   9.46007309E+01  9.71556951E+00  6.06570906E-01  7.73234770E+00
  17   17   17     F    9   --   9.66916995E+01  9.74928804E+00  9.77458357E-01  7.77810264E+00
  18   18   18     F    9   --   9.12080829E+01  9.83013467E+00  6.42536277E-01  7.75416800E+00
  19   19   19     F    9   --   1.00546644E+02  9.68996834E+00  4.23610421E-01  7.75379774E+00
  20   20   20     F    9   --   1.21547058E+02  9.72901858E+00  1.34692825E-01  7.76443058E+00
  21   21   21     F    9   --   1.03898430E+02  9.89620499E+00  7.28831743E-01  7.73009475E+00
  22   22   22     F    9   --   1.02999857E+02  9.73839396E+00  3.74541380E+00  7.72614266E+00
  23   23   23     F    9   --   9.76435774E+01  9.71059602E+00  5.85332490E-02  7.73718269E+00
  24   24   24     F    9   --   1.00273879E+02  9.84617099E+00 -5.72829764E-01  7.70447870E+00
  25   25   25     F    9   --   9.63887045E+01  9.75784658E+00 -4.28613832E-02  7.74779896E+00
  26   26   26     F    9   --   9.40089025E+01  9.75953467E+00 -9.85782813E-01  7.79641542E+00
  27   27   27     F    9   --   9.06822508E+01  9.66809290E+00 -5.83209363E-01  7.70195948E+00
  28   28   28     F    9   --   9.79160047E+01  9.77381127E+00 -7.42701238E-01  7.78219097E+00
  29   29   29     F    9   --   8.54901261E+01  9.89515228E+00  1.37713658E+00  7.74591194E+00
  30   30   30     F    9   --   1.02805338E+02  9.70217405E+00  9.84955300E-01  7.73803288E+00
  31   31   31     F    9   --   9.23656019E+01  9.75327614E+00  1.51008650E-01  7.77865493E+00
  32   32   32     F    9   --   9.69480546E+01  9.75452269E+00 -1.71636695E+00  7.79427735E+00
  33   33   33     F    9   --   1.02333391E+02  9.70371422E+00  8.86015750E-02  7.65774680E+00
  34   34   34     F    9   --   9.28352761E+01  1.00449417E+01  3.95491341E-01  7.73155142E+00
  35   35   35     F    9   --   1.03167322E+02  9.71809089E+00 -1.60714710E-01  7.76648441E+00
  36   36   36     F    9   --   9.03946275E+01  9.91977369E+00  2.88724039E-01  7.78492991E+00
  37   37   37     F    9   --   9.69782873E+01  9.75952490E+00 -3.27971760E-01  7.76723253E+00
  38   38   38     F    9   --   1.15185943E+02  9.74559037E+00  8.70316916E-01  7.75122778E+00
  39   39   39     F    9   --   1.21734636E+02  9.72942823E+00 -7.54551092E-01  7.73694698E+00
  40   40   40     F    9   --   9.90411121E+01  9.78426106E+00 -1.32764519E+00  7.73750752E+00
  41   41   41     F    9   --   1.06163597E+02  9.54324260E+00 -4.17681570E-01  7.62277097E+00
  42   42   42     F    9   --   9.87743847E+01  9.85582388E+00  2.45722943E-01  7.79082116E+00
  43   43   43     Ca   20  --   7.77265894E+01  1.82728107E+01  1.73684895E-01  8.30274608E+00
  44   44   44     Ca   20  --   8.48243771E+01  1.83521372E+01 -1.92940267E-01  8.28217827E+00
  45   45   45     Ca   20  --   8.21256509E+01  1.75711235E+01 -8.05716079E-01  8.29236566E+00
  46   46   46     Ca   20  --   7.71472381E+01  1.82828361E+01  1.27014934E-01  8.30781847E+00
  47   47   47     Ca   20  --   8.51159953E+01  1.80533117E+01 -1.61432162E+00  8.28020339E+00
  48   48   48     Ca   20  --   8.36575396E+01  1.77560182E+01  2.63926287E-01  8.29054875E+00
  49   49   49     Cr   24  --   5.02781040E+01  2.07856235E+01 -2.31176045E-01  1.19132703E+01
  50   50   50     Cr   24  --   4.63832445E+01  2.34349748E+01 -1.04129130E+00  1.17304889E+01
  51   51   51     Cr   24  --   5.07567375E+01  2.24772286E+01  3.26148287E-01  1.19077775E+01
  52   52   52     Cr   24  --   4.28939635E+01  2.15820612E+01  6.00695739E-02  1.17057817E+01
  53   53   53     Ga   31  --   4.48372847E+01  2.73660560E+01  1.57166348E-01  1.08137638E+01
  54   54   54     Ga   31  --   4.48602443E+01  3.32661708E+01 -2.99737322E+00  1.08314771E+01
  55   55   55     Ga   31  --   4.50437168E+01  2.97797616E+01 -4.77243808E-01  1.08164779E+01
  56   56   56     Ga   31  --   4.45626208E+01  2.74949882E+01 -2.57407541E-01  1.08302342E+01
  57    --   --    ??   --  --   3.32751262E-01  2.77905053E-04 -1.93246777E-01  2.76488111E-04
  58    --   --    ??   --  --   2.41755947E-01  9.40266240E-05  4.23166486E-02  9.13748807E-05
  59    --   --    ??   --  --   4.60037923E-01  1.47723927E-04 -1.75298340E-02  1.44089539E-04
  60    --   --    ??   --  --   1.52941405E-01  5.41847605E-05 -2.70594706E-02  5.27764239E-05
  61    --   --    ??   --  --   4.68790676E-02  1.39004558E-05  2.80805294E-03  1.35577904E-05
------------------------------------------------------------------------------------------------
  Sum                            5.13003208E+03  7.14521247E+02  5.91480337E-12  4.55999991E+02
```

critic2 took 7.7 s, reading the grids included, with 16 threads (AMD EPYC).

Then they were found with those settings in the hybrid HSE06, with no U.

```
       N       E                     dE             d eps       ncg     rms          rms(c)
DAV:   1    -0.438111438943E+03   -0.43811E+03   -0.47677E+00  7112   0.203E+01    0.300E+00
DAV:   2    -0.438219137903E+03   -0.10770E+00   -0.11135E+00  7024   0.913E+00    0.302E+00
DAV:   3    -0.438234147224E+03   -0.15009E-01   -0.21291E-01  7792   0.295E+00    0.271E+00
DAV:   4    -0.438234620787E+03   -0.47356E-03   -0.36441E-02  6272   0.145E+00    0.213E+00
DAV:   5    -0.438234263163E+03    0.35762E-03   -0.95735E-03  5376   0.834E-01    0.166E+00
DAV:   6    -0.438233348755E+03    0.91441E-03   -0.16542E-03  2960   0.530E-01    0.127E+00
DAV:   7    -0.438232956062E+03    0.39269E-03   -0.12820E-03  2440   0.338E-01    0.958E-01
DAV:   8    -0.438232737881E+03    0.21818E-03   -0.11029E-03  2368   0.370E-01    0.717E-01
DAV:   9    -0.438232673369E+03    0.64512E-04   -0.10233E-03  2328   0.330E-01    0.536E-01
DAV:  10    -0.438232672265E+03    0.11046E-05   -0.96196E-04  2224   0.347E-01    0.402E-01
DAV:  11    -0.438232709548E+03   -0.37284E-04   -0.89016E-04  2200   0.306E-01    0.300E-01
DAV:  12    -0.438232758792E+03   -0.49243E-04   -0.76343E-04  2200   0.316E-01    0.226E-01
DAV:  13    -0.438232808953E+03   -0.50162E-04   -0.65045E-04  2200   0.265E-01    0.171E-01
DAV:  14    -0.438232855566E+03   -0.46613E-04   -0.54158E-04  2176   0.270E-01
   1 F= -.43823286E+03 E0= -.43823286E+03  d E =-.153135E-12  mag=    12.0000
```

```
* Integrated atomic properties
# Integrable properties 1 to 4
# Id   cp   ncp   Name  Z   mult     Volume            Pop             Lap          electrons
  1    1    1      O    8   --   1.21191756E+02  8.05406760E+00 -1.85252621E-01  6.02856367E+00
  2    2    2      O    8   --   1.17205464E+02  7.96087071E+00  1.51239675E-01  5.97239958E+00
  3    3    3      O    8   --   1.19042865E+02  8.43441581E+00  8.95130879E-02  6.46797954E+00
  4    4    4      O    8   --   1.06853336E+02  8.11681367E+00 -1.55996269E-01  6.05916628E+00
  5    5    5      O    8   --   1.08109187E+02  7.92069468E+00  3.65667177E-01  5.94375239E+00
  6    6    6      O    8   --   1.02897574E+02  8.39723522E+00 -2.04603903E-01  6.45345120E+00
  7    7    7      F    9   --   9.86218877E+01  9.72744280E+00  8.12310226E-01  7.77115108E+00
  8    8    8      F    9   --   1.04188776E+02  9.76423352E+00 -8.91738208E-02  7.80428675E+00
  9    9    9      F    9   --   9.63213113E+01  9.65745136E+00  1.45687280E+00  7.71920846E+00
  10   10   10     F    9   --   1.12181666E+02  9.70036654E+00  2.96308134E-01  7.75930378E+00
  11   11   11     F    9   --   9.61484522E+01  9.81133360E+00  2.27728318E-01  7.79979209E+00
  12   12   12     F    9   --   1.01884937E+02  9.58675341E+00 -1.99336045E-01  7.63026920E+00
  13   13   13     F    9   --   9.81480997E+01  9.81250683E+00  7.04086878E-01  7.79189061E+00
  14   14   14     F    9   --   9.40920226E+01  9.76270170E+00 -9.67583415E-01  7.79621726E+00
  15   15   15     F    9   --   1.00631890E+02  9.61085327E+00 -1.21983172E-02  7.63050351E+00
  16   16   16     F    9   --   9.45508412E+01  9.72005421E+00  6.14189435E-01  7.73649516E+00
  17   17   17     F    9   --   9.67128289E+01  9.75649542E+00  9.14431851E-01  7.78550640E+00
  18   18   18     F    9   --   9.13314275E+01  9.83627666E+00  7.73888042E-01  7.76017944E+00
  19   19   19     F    9   --   1.00501446E+02  9.69618282E+00  4.95790679E-01  7.75989084E+00
  20   20   20     F    9   --   1.21725552E+02  9.73785609E+00  7.67455940E-02  7.77299589E+00
  21   21   21     F    9   --   1.03791443E+02  9.90178721E+00  7.54136965E-01  7.73515432E+00
  22   22   22     F    9   --   1.03079806E+02  9.74418362E+00  3.76082591E+00  7.73131541E+00
  23   23   23     F    9   --   9.74674248E+01  9.71624842E+00  3.55801479E-02  7.74229813E+00
  24   24   24     F    9   --   1.00285125E+02  9.85389478E+00 -5.86540110E-01  7.71187348E+00
  25   25   25     F    9   --   9.64665710E+01  9.76378397E+00 -4.97262007E-02  7.75369384E+00
  26   26   26     F    9   --   9.40395223E+01  9.76732011E+00 -7.88522036E-01  7.80425260E+00
  27   27   27     F    9   --   9.06919614E+01  9.67597322E+00 -6.61346958E-01  7.70987089E+00
  28   28   28     F    9   --   9.79273957E+01  9.78074839E+00 -7.46309132E-01  7.78884452E+00
  29   29   29     F    9   --   8.55274339E+01  9.90257709E+00  1.55468588E+00  7.75342463E+00
  30   30   30     F    9   --   1.02794686E+02  9.70926444E+00  8.75776840E-01  7.74513126E+00
  31   31   31     F    9   --   9.25048316E+01  9.76233572E+00  1.67275365E-01  7.78786295E+00
  32   32   32     F    9   --   9.69916217E+01  9.76054864E+00 -1.69202633E+00  7.79994584E+00
  33   33   33     F    9   --   1.02404478E+02  9.71302888E+00  1.02947058E-01  7.66708242E+00
  34   34   34     F    9   --   9.28535519E+01  1.00499757E+01  4.37411134E-01  7.73624872E+00
  35   35   35     F    9   --   1.03284194E+02  9.72629843E+00 -2.51966667E-01  7.77444286E+00
  36   36   36     F    9   --   9.04872262E+01  9.92703117E+00  2.91065740E-01  7.79235267E+00
  37   37   37     F    9   --   9.71986927E+01  9.76587149E+00 -2.82211321E-01  7.77323290E+00
  38   38   38     F    9   --   1.15408923E+02  9.75392506E+00  9.65777880E-01  7.76001952E+00
  39   39   39     F    9   --   1.21599380E+02  9.73421198E+00 -8.03665273E-01  7.74172295E+00
  40   40   40     F    9   --   9.90931984E+01  9.79067420E+00 -1.20982287E+00  7.74407787E+00
  41   41   41     F    9   --   1.06391411E+02  9.55221641E+00 -4.45776252E-01  7.63140878E+00
  42   42   42     F    9   --   9.88399836E+01  9.86683824E+00  2.32332713E-01  7.80200229E+00
  43   43   43     Ca   20  --   7.74355167E+01  1.82538314E+01  2.60867636E-01  8.28422931E+00
  44   44   44     Ca   20  --   8.46015155E+01  1.83348340E+01 -2.13236987E-01  8.26530786E+00
  45   45   45     Ca   20  --   8.18114971E+01  1.75535540E+01 -7.46909333E-01  8.27522119E+00
  46   46   46     Ca   20  --   7.68364560E+01  1.82636472E+01  9.65327705E-02  8.28915324E+00
  47   47   47     Ca   20  --   8.48716058E+01  1.80361867E+01 -1.48597959E+00  8.26387599E+00
  48   48   48     Ca   20  --   8.33713563E+01  1.77381655E+01  3.33117608E-01  8.27354780E+00
  49   49   49     Cr   24  --   5.03671567E+01  2.07804463E+01 -2.28375407E-01  1.19077680E+01
  50   50   50     Cr   24  --   4.63960371E+01  2.34144206E+01 -1.01903674E+00  1.17094234E+01
  51   51   51     Cr   24  --   5.08342646E+01  2.24718837E+01  3.15852546E-01  1.19024818E+01
  52   52   52     Cr   24  --   4.29806667E+01  2.15627990E+01  6.23263379E-02  1.16863902E+01
  53   53   53     Ga   31  --   4.43230935E+01  2.73463649E+01  1.32757607E-01  1.07940651E+01
  54   54   54     Ga   31  --   4.43456466E+01  3.32462049E+01 -3.10763675E+00  1.08116966E+01
  55   55   55     Ga   31  --   4.45165840E+01  2.97594018E+01 -6.34498041E-01  1.07963822E+01
  56   56   56     Ga   31  --   4.40431027E+01  2.74750149E+01 -2.40385045E-01  1.08103171E+01
  57    --   --    ??   --  --   1.12896035E-01  1.25711493E-04 -1.05372943E-03  1.26424760E-04
  58    --   --    ??   --  --   3.28898271E-01  2.64774280E-04 -1.87711053E-01  2.64945246E-04
  59    --   --    ??   --  --   5.92342703E-01  2.41920916E-04 -1.21571556E-01  2.43290679E-04
  60    --   --    ??   --  --   4.79367845E-01  1.40415899E-04 -2.58638611E-02  1.40345136E-04
  61    --   --    ??   --  --   2.68208431E-01  8.19857037E-05 -1.66968787E-02  8.23749370E-05
  62    --   --    ??   --  --   4.56874534E-02  1.20508247E-05  2.97047753E-03  1.21722141E-05
------------------------------------------------------------------------------------------------
  Sum                            5.13003208E+03  7.14520965E+02 -2.25548486E-12  4.55999991E+02
```

The error bar is the root of the sum of the squares of the two changes in each element's mean. It covers the settings and the choice between these two functionals, and not the choice of how to divide space.

| Element | First run (e) | Lighter settings (e) | HSE06 (e) | ± |
| --- | --- | --- | --- | --- |
| Ca | +1.707 | +1.707 | +1.725 | 0.017 |
| Cr | +2.193 | +2.186 | +2.198 | 0.015 |
| Ga | +2.180 | +2.177 | +2.197 | 0.020 |
| O | -0.160 | -0.158 | -0.154 | 0.004 |
| F | -0.744 | -0.743 | -0.750 | 0.007 |

Hirshfeld's rule divides space otherwise. It shares the density at each point among the atoms in proportion to their free, neutral densities, and usually gives smaller charges. Here it was applied to the smooth valence density of the first run.

```
* Integrated atomic properties
# Integrable properties 1 to 4
# Id   cp   ncp   Name  Z   mult     Volume            Pop             Lap          electrons
  1    1    1      O    8   --   9.80563657E+01  7.93307411E+00 -4.05192943E-01  5.93357206E+00
  2    2    2      O    8   --   1.01890081E+02  7.91563304E+00 -2.50076323E-01  5.92181511E+00
  3    3    3      O    8   --   8.62485596E+01  8.09789943E+00 -7.96610562E-01  6.11196549E+00
  4    4    4      O    8   --   8.59907604E+01  7.92339817E+00 -5.10474427E-01  5.93400174E+00
  5    5    5      O    8   --   9.56569627E+01  7.88517567E+00 -2.30336630E-01  5.90128858E+00
  6    6    6      O    8   --   8.05585901E+01  8.09354323E+00 -7.16913947E-01  6.12386066E+00
  7    7    7      F    9   --   6.42352012E+01  9.18517279E+00 -2.11863969E+00  7.22191257E+00
  8    8    8      F    9   --   6.30825111E+01  9.27587695E+00 -2.34158150E+00  7.21702800E+00
  9    9    9      F    9   --   6.23662899E+01  9.25108670E+00 -2.19808751E+00  7.19125422E+00
  10   10   10     F    9   --   7.06204989E+01  9.25581675E+00 -2.04050276E+00  7.22379410E+00
  11   11   11     F    9   --   6.23683456E+01  9.29385312E+00 -2.22257124E+00  7.23310724E+00
  12   12   12     F    9   --   7.19709097E+01  9.18785521E+00 -1.74786715E+00  7.19781960E+00
  13   13   13     F    9   --   6.33219766E+01  9.24001413E+00 -2.27927351E+00  7.21807014E+00
  14   14   14     F    9   --   5.97491220E+01  9.24330032E+00 -2.30616801E+00  7.23518348E+00
  15   15   15     F    9   --   7.11647325E+01  9.17210281E+00 -1.76549460E+00  7.19471590E+00
  16   16   16     F    9   --   6.30928737E+01  9.18596836E+00 -2.13771726E+00  7.19543891E+00
  17   17   17     F    9   --   5.99418487E+01  9.19128126E+00 -2.34029626E+00  7.19802396E+00
  18   18   18     F    9   --   6.04455190E+01  9.18138707E+00 -2.23503737E+00  7.17508083E+00
  19   19   19     F    9   --   6.39184189E+01  9.24526004E+00 -2.27002618E+00  7.18414145E+00
  20   20   20     F    9   --   7.54818036E+01  9.22192166E+00 -1.97586988E+00  7.25157863E+00
  21   21   21     F    9   --   6.86350194E+01  9.22376563E+00 -1.91530649E+00  7.26300814E+00
  22   22   22     F    9   --   6.81062392E+01  9.26379084E+00 -2.04253010E+00  7.20390224E+00
  23   23   23     F    9   --   6.46797032E+01  9.22235388E+00 -1.97757097E+00  7.25548099E+00
  24   24   24     F    9   --   6.42869029E+01  9.18653603E+00 -2.12925727E+00  7.19558711E+00
  25   25   25     F    9   --   6.33192915E+01  9.22099349E+00 -2.21680568E+00  7.17188431E+00
  26   26   26     F    9   --   5.92831871E+01  9.22489856E+00 -2.35308779E+00  7.21524863E+00
  27   27   27     F    9   --   6.05070173E+01  9.15748840E+00 -2.15506200E+00  7.19190013E+00
  28   28   28     F    9   --   6.05040453E+01  9.16130701E+00 -2.36227940E+00  7.19631138E+00
  29   29   29     F    9   --   5.72990195E+01  9.16615050E+00 -2.28777621E+00  7.18513202E+00
  30   30   30     F    9   --   6.71120881E+01  9.21249286E+00 -1.99133610E+00  7.25222196E+00
  31   31   31     F    9   --   6.13290201E+01  9.18952776E+00 -2.27520992E+00  7.21010108E+00
  32   32   32     F    9   --   6.04500829E+01  9.20537702E+00 -2.30267157E+00  7.23679304E+00
  33   33   33     F    9   --   7.05284916E+01  9.21198628E+00 -1.81807118E+00  7.21825806E+00
  34   34   34     F    9   --   6.21363274E+01  9.21461478E+00 -2.12548532E+00  7.19661231E+00
  35   35   35     F    9   --   6.62283870E+01  9.21208985E+00 -2.11986748E+00  7.22347421E+00
  36   36   36     F    9   --   5.87445291E+01  9.17993772E+00 -2.34346545E+00  7.20565949E+00
  37   37   37     F    9   --   6.24894255E+01  9.19484453E+00 -2.30925193E+00  7.18920695E+00
  38   38   38     F    9   --   7.26270919E+01  9.22299565E+00 -1.97306612E+00  7.23465875E+00
  39   39   39     F    9   --   7.40941223E+01  9.29063235E+00 -1.92022832E+00  7.26716585E+00
  40   40   40     F    9   --   6.37545996E+01  9.19344127E+00 -2.12649584E+00  7.19993144E+00
  41   41   41     F    9   --   7.14683614E+01  9.16579396E+00 -1.84114090E+00  7.17753138E+00
  42   42   42     F    9   --   6.26728738E+01  9.37725558E+00 -2.19656410E+00  7.26195422E+00
  43   43   43     Ca   20  --   1.89749157E+02  2.06535645E+01  6.04593335E+00  9.65541869E+00
  44   44   44     Ca   20  --   2.06398534E+02  1.94271780E+01  5.75728967E+00  9.57735474E+00
  45   45   45     Ca   20  --   2.14910281E+02  1.98088810E+01  5.85497375E+00  9.59991528E+00
  46   46   46     Ca   20  --   1.82466153E+02  1.96226128E+01  6.05568408E+00  9.66366857E+00
  47   47   47     Ca   20  --   2.17132449E+02  1.99964619E+01  5.75111234E+00  9.56767173E+00
  48   48   48     Ca   20  --   2.08245990E+02  1.97718063E+01  5.82665348E+00  9.59403770E+00
  49   49   49     Cr   24  --   1.28123783E+02  2.28324506E+01  5.45201583E+00  1.33039026E+01
  50   50   50     Cr   24  --   1.38700213E+02  2.27973995E+01  4.92346871E+00  1.31638608E+01
  51   51   51     Cr   24  --   1.35185004E+02  2.28708321E+01  5.42843425E+00  1.32933832E+01
  52   52   52     Cr   24  --   1.25635333E+02  2.36240934E+01  5.09965711E+00  1.31879994E+01
  53   53   53     Ga   31  --   1.29755860E+02  2.93699842E+01  5.93552332E+00  1.24405991E+01
  54   54   54     Ga   31  --   1.23380978E+02  3.03457205E+01  5.82495895E+00  1.24504717E+01
  55   55   55     Ga   31  --   1.23999245E+02  3.24517195E+01  5.89450214E+00  1.24385140E+01
  56   56   56     Ga   31  --   1.25931904E+02  2.93553570E+01  5.82106088E+00  1.24475270E+01
------------------------------------------------------------------------------------------------
  Sum                            5.13003208E+03  7.12605956E+02  2.52103227E-10  4.56000001E+02
```

critic2 took 28.6 s, reading the grids included, with 16 threads (Intel(R) Xeon(R) Processor).

| Element | Valence | Mean N | Hirshfeld charge (e) | Bader charge (e) |
| --- | --- | --- | --- | --- |
| Ca | 10 | 9.610 | +0.390 | +1.707 |
| Cr | 14 | 13.237 | +0.763 | +2.193 |
| Ga | 13 | 12.444 | +0.556 | +2.180 |
| O | 6 | 5.988 | +0.012 | -0.160 |
| F | 7 | 7.214 | -0.214 | -0.744 |

The nominal charges are oxidation states that were assumed with the composition, and not calculated, so they need not be this structure's. Against them the mean Bader charges are Ca +1.71 for +2 (85%), Cr +2.19 for +6 (37%), Ga +2.18 for +3 (73%), O -0.16 for -2 (8%) and F -0.74 for -1 (74%).

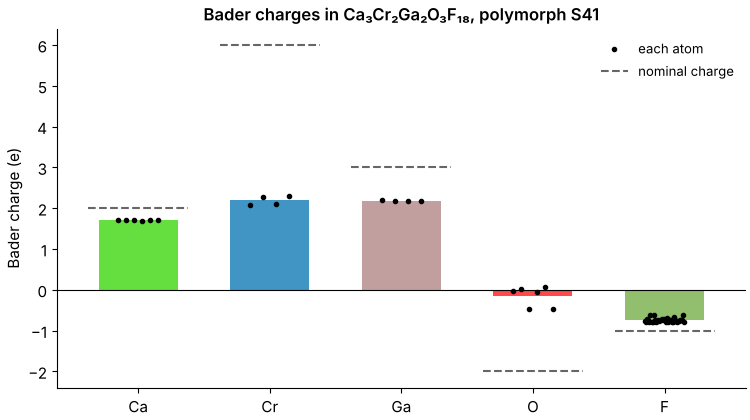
The Bader charge of each atom (dots) and each element's mean (bars), with the assumed nominal charges (dashed).

Neighbours are pairs with no third atom in the sphere that they span, and within 1.2 times either atom's nearest distance, with each distance scaled by the two covalent radii. A contact with under a fifth of the density of the densest one between the same elements is left out, as is one whose line dips twice. Along each pair's straight line the density of all electrons was interpolated, and its least value found. That lies close to the bond critical point of an unbent bond. It is low where closed shells touch, and higher where electrons are shared. Its place divides the distance into two radii.

| Pair | Distance (Å) | In the cell | Least density (e/Å³) | First radius (Å) | Second radius (Å) |
| --- | --- | --- | --- | --- | --- |
| O4–O5 | 1.207 | 1 | 3.749 | 0.60 | 0.60 |
| O1–O2 | 1.208 | 1 | 3.743 | 0.60 | 0.60 |
| Cr2–O3 | 1.523 | 1 | 2.279 | 0.79 | 0.73 |
| Cr4–O6 | 1.533 | 1 | 2.205 | 0.80 | 0.74 |
| Cr2–F6 | 1.776 | 1 | 0.990 | 0.89 | 0.89 |
| Cr2–F9 | 1.779 | 1 | 0.981 | 0.89 | 0.89 |
| Cr4–F35 | 1.779 | 1 | 0.980 | 0.89 | 0.89 |
| Cr4–F27 | 1.818 | 1 | 0.873 | 0.91 | 0.91 |
| Cr4–F21 | 1.839 | 1 | 0.811 | 0.92 | 0.92 |
| Cr1–F17 | 1.840 | 1 | 0.746 | 0.90 | 0.94 |
| Cr2–F18 | 1.849 | 1 | 0.788 | 0.92 | 0.92 |
| Cr1–F15 | 1.852 | 1 | 0.730 | 0.91 | 0.94 |
| Cr3–F24 | 1.855 | 1 | 0.714 | 0.91 | 0.95 |
| Cr2–F3 | 1.858 | 1 | 0.764 | 0.93 | 0.93 |
| Cr3–F33 | 1.860 | 1 | 0.717 | 0.91 | 0.95 |
| Cr1–F28 | 1.919 | 1 | 0.571 | 0.94 | 0.98 |
| Cr3–F10 | 1.919 | 1 | 0.571 | 0.94 | 0.98 |
| Cr1–F16 | 1.929 | 1 | 0.582 | 0.95 | 0.98 |
| Cr3–F34 | 1.945 | 1 | 0.553 | 0.95 | 0.99 |
| Cr1–F26 | 1.961 | 1 | 0.522 | 0.96 | 1.00 |
| Cr3–F8 | 1.963 | 1 | 0.520 | 0.96 | 1.00 |
| Cr3–F13 | 1.964 | 1 | 0.522 | 0.96 | 1.00 |
| Cr1–F31 | 1.979 | 1 | 0.501 | 0.97 | 1.01 |
| Cr4–F23 | 1.979 | 1 | 0.531 | 0.97 | 1.01 |
| Cr4–F36 | 2.061 | 1 | 0.453 | 1.01 | 1.05 |
| Ga4–F4 | 1.819 | 1 | 0.795 | 0.87 | 0.95 |
| Ga3–F32 | 1.828 | 1 | 0.779 | 0.88 | 0.95 |
| Ga2–F1 | 1.833 | 1 | 0.762 | 0.88 | 0.95 |
| Ga2–F29 | 1.852 | 1 | 0.733 | 0.91 | 0.94 |
| Ga4–F11 | 1.861 | 1 | 0.702 | 0.89 | 0.97 |
| Ga1–F14 | 1.865 | 1 | 0.708 | 0.90 | 0.97 |
| Ga2–F22 | 1.870 | 1 | 0.683 | 0.92 | 0.95 |
| Ga3–F12 | 1.885 | 1 | 0.652 | 0.92 | 0.96 |
| Ga3–F28 | 1.888 | 1 | 0.647 | 0.93 | 0.96 |
| Ga4–F19 | 1.888 | 1 | 0.642 | 0.93 | 0.96 |
| Ga1–F19 | 1.894 | 1 | 0.630 | 0.93 | 0.97 |
| Ga3–F25 | 1.897 | 1 | 0.650 | 0.93 | 0.97 |
| Ga1–F10 | 1.901 | 1 | 0.623 | 0.93 | 0.97 |
| Ga1–F5 | 1.901 | 1 | 0.635 | 0.93 | 0.97 |
| Ga4–F30 | 1.902 | 1 | 0.637 | 0.93 | 0.97 |
| Ga2–F16 | 1.923 | 1 | 0.607 | 0.92 | 1.00 |
| Ga1–F7 | 1.925 | 1 | 0.601 | 0.94 | 0.98 |
| Ga3–F20 | 1.931 | 1 | 0.584 | 0.95 | 0.98 |
| Ga2–F12 | 1.936 | 1 | 0.566 | 0.95 | 0.99 |
| Ga1–F2 | 1.945 | 1 | 0.566 | 0.95 | 0.99 |
| Ga4–F34 | 1.945 | 1 | 0.575 | 0.93 | 1.01 |
| Ga4–F13 | 1.964 | 1 | 0.547 | 0.96 | 1.00 |
| Ga2–F31 | 1.998 | 1 | 0.500 | 0.96 | 1.04 |
| Ga3–F23 | 2.003 | 1 | 0.476 | 0.98 | 1.02 |
| Ca3–F17 | 2.173 | 1 | 0.347 | 1.11 | 1.06 |
| Ca2–F15 | 2.176 | 1 | 0.350 | 1.11 | 1.07 |
| Ca6–F24 | 2.177 | 1 | 0.342 | 1.11 | 1.07 |
| Ca1–F4 | 2.226 | 1 | 0.311 | 1.14 | 1.09 |
| Ca3–F14 | 2.226 | 1 | 0.319 | 1.14 | 1.09 |
| Ca4–F27 | 2.236 | 1 | 0.304 | 1.14 | 1.10 |
| Ca6–F36 | 2.244 | 1 | 0.294 | 1.14 | 1.10 |
| Ca2–F1 | 2.245 | 1 | 0.290 | 1.14 | 1.10 |
| Ca5–F33 | 2.248 | 1 | 0.288 | 1.15 | 1.10 |
| Ca4–F29 | 2.255 | 1 | 0.287 | 1.15 | 1.10 |
| Ca5–F30 | 2.273 | 1 | 0.268 | 1.16 | 1.11 |
| Ca4–F25 | 2.279 | 1 | 0.271 | 1.16 | 1.12 |
| Ca6–F32 | 2.279 | 1 | 0.272 | 1.16 | 1.12 |
| Ca3–F7 | 2.280 | 1 | 0.272 | 1.16 | 1.12 |
| Ca2–F20 | 2.292 | 1 | 0.254 | 1.17 | 1.12 |
| Ca1–F8 | 2.294 | 1 | 0.260 | 1.17 | 1.12 |
| Ca1–F5 | 2.297 | 1 | 0.254 | 1.17 | 1.13 |
| Ca1–F7 | 2.298 | 1 | 0.256 | 1.17 | 1.13 |
| Ca4–F20 | 2.313 | 1 | 0.247 | 1.18 | 1.13 |
| Ca5–F11 | 2.313 | 1 | 0.236 | 1.18 | 1.13 |
| Ca3–F22 | 2.321 | 1 | 0.234 | 1.18 | 1.14 |
| Ca4–F26 | 2.321 | 1 | 0.243 | 1.18 | 1.14 |
| Ca2–F22 | 2.322 | 1 | 0.238 | 1.18 | 1.14 |
| Ca6–F11 | 2.322 | 1 | 0.240 | 1.18 | 1.14 |
| Ca5–F2 | 2.329 | 1 | 0.232 | 1.19 | 1.14 |
| Ca2–F3 | 2.338 | 1 | 0.219 | 1.19 | 1.15 |
| Ca1–F9 | 2.347 | 1 | 0.222 | 1.20 | 1.15 |
| Ca5–F8 | 2.352 | 1 | 0.217 | 1.20 | 1.15 |
| Ca5–F21 | 2.352 | 1 | 0.218 | 1.20 | 1.15 |
| Ca2–F26 | 2.363 | 1 | 0.212 | 1.21 | 1.16 |
| Ca1–F2 | 2.376 | 1 | 0.211 | 1.21 | 1.16 |
| Ca3–F18 | 2.401 | 1 | 0.185 | 1.22 | 1.18 |
| Ca3–F6 | 2.416 | 1 | 0.184 | 1.23 | 1.18 |
| Ca3–F3 | 2.419 | 1 | 0.182 | 1.23 | 1.19 |
| Ca6–F30 | 2.424 | 1 | 0.183 | 1.24 | 1.19 |
| Ca5–F35 | 2.451 | 1 | 0.169 | 1.23 | 1.23 |
| Ca4–F36 | 2.453 | 1 | 0.176 | 1.23 | 1.23 |
| Ca4–F23 | 2.461 | 1 | 0.162 | 1.26 | 1.21 |
| Ca6–F21 | 2.470 | 1 | 0.155 | 1.26 | 1.21 |
| Ca6–F25 | 2.474 | 1 | 0.162 | 1.24 | 1.24 |
| Ca4–F31 | 2.556 | 1 | 0.130 | 1.28 | 1.28 |
| Ca1–F18 | 2.561 | 1 | 0.128 | 1.28 | 1.28 |
| Ca1–F13 | 2.575 | 1 | 0.123 | 1.29 | 1.29 |

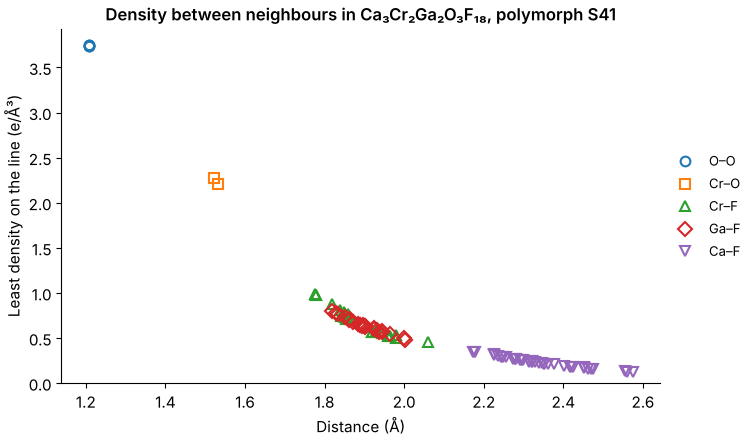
The least electron density on the straight line between each pair of neighbours, against their distance.

This is the density in e/Å³ along the densest contact of each pair of elements, against the share of the way from the first atom to the second.

| Share | O–O, 1.21 Å | Cr–O, 1.52 Å | Cr–F, 1.78 Å | Ga–F, 1.82 Å | Ca–F, 2.18 Å |
| --- | --- | --- | --- | --- | --- |
| 0.15 | 15.3 | 31.5 | 20.3 | 54.5 | 8.71 |
| 0.20 | 7.27 | 16.4 | 14 | 26.6 | 5.55 |
| 0.25 | 5.63 | 12.5 | 9.22 | 11.3 | 3.95 |
| 0.30 | 4.95 | 8.67 | 5.29 | 4.81 | 2.42 |
| 0.35 | 4.44 | 5.62 | 2.91 | 2.21 | 1.35 |
| 0.40 | 4.06 | 3.71 | 1.69 | 1.21 | 0.751 |
| 0.45 | 3.83 | 2.71 | 1.14 | 0.851 | 0.455 |
| 0.50 | 3.75 | 2.31 | 0.99 | 0.803 | 0.353 |
| 0.55 | 3.82 | 2.33 | 1.1 | 0.944 | 0.387 |
| 0.60 | 4.04 | 2.65 | 1.45 | 1.29 | 0.549 |
| 0.65 | 4.41 | 3.23 | 2.08 | 1.89 | 0.902 |
| 0.70 | 4.91 | 4.1 | 3.11 | 2.89 | 1.58 |
| 0.75 | 5.59 | 5.21 | 4.75 | 4.5 | 2.82 |
| 0.80 | 7.21 | 6.53 | 7.16 | 6.92 | 5.02 |
| 0.85 | 15.2 | 9.3 | 10.3 | 10.1 | 8.53 |

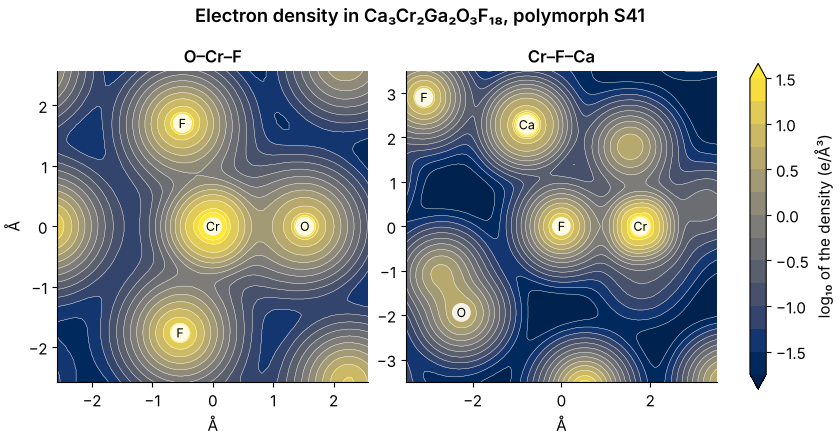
The density of all electrons in planes through O–Cr–F and Cr–F–Ca, with contours a quarter of a decade apart. Atoms within 0.35 Å of a plane are labelled.

The electron localisation function, ELF, is near 1 where electrons pair, 0.5 in a uniform gas, and near 0 between closed shells. It was found from the smooth valence orbitals, as the mean of the two spins', on a grid of 42×48×108 points, so it is only qualitative near a nucleus, and means nothing inside the cores. These are its values along the same lines.

| Share | O–O | Cr–O | Cr–F | Ga–F | Ca–F |
| --- | --- | --- | --- | --- | --- |
| 0.25 | 0.47 | 0.67 | 0.70 | 0.04 | 0.86 |
| 0.30 | 0.59 | 0.65 | 0.64 | 0.09 | 0.85 |
| 0.35 | 0.69 | 0.57 | 0.49 | 0.15 | 0.76 |
| 0.40 | 0.76 | 0.46 | 0.29 | 0.16 | 0.48 |
| 0.45 | 0.80 | 0.37 | 0.17 | 0.16 | 0.17 |
| 0.50 | 0.82 | 0.38 | 0.20 | 0.22 | 0.07 |
| 0.55 | 0.80 | 0.49 | 0.41 | 0.43 | 0.15 |
| 0.60 | 0.76 | 0.64 | 0.64 | 0.67 | 0.42 |
| 0.65 | 0.69 | 0.73 | 0.77 | 0.79 | 0.70 |
| 0.70 | 0.59 | 0.75 | 0.80 | 0.81 | 0.81 |
| 0.75 | 0.48 | 0.69 | 0.78 | 0.79 | 0.84 |

| Pair | Mean ELF where the density is least |
| --- | --- |
| O–O | 0.82 |
| Cr–O | 0.41 |
| Cr–F | 0.13 |
| Ga–F | 0.16 |
| Ca–F | 0.05 |

Its maxima above 0.6 that lie over 0.45 Å from every nucleus mark bonding pairs, lone pairs, or the closed outer shell of an anion or a cation. One this close to a heavy atom can lie inside its core. In a void with almost no density the function is unreliable. Those over 0.5 Å beyond the nearest atom's covalent radius aren't listed. This is the highest beside each site.

| Nearest site | ELF | Fractional position | Distance (Å) | Next nearest | Its distance (Å) |
| --- | --- | --- | --- | --- | --- |
| O5 | 0.90 | 0.405 0.729 0.250 | 0.63 | O4 | 1.66 |
| O2 | 0.90 | 0.929 0.688 0.778 | 0.61 | O1 | 1.66 |
| O1 | 0.90 | 0.976 0.833 0.657 | 0.60 | O2 | 1.61 |
| O4 | 0.90 | 0.548 0.750 0.130 | 0.60 | O5 | 1.63 |
| O6 | 0.90 | 0.762 0.542 0.259 | 0.60 | Cr4 | 2.11 |
| O3 | 0.89 | 0.619 0.479 0.889 | 0.58 | Cr2 | 2.10 |
| Ca6 | 0.88 | 0.667 0.958 0.315 | 0.63 | F36 | 2.11 |
| Ca5 | 0.88 | 0.119 0.917 0.481 | 0.60 | F33 | 2.11 |
| Ca2 | 0.87 | 0.643 0.875 0.009 | 0.61 | F15 | 1.98 |
| Ca1 | 0.87 | 0.786 0.333 0.611 | 0.62 | F13 | 1.99 |
| Ca4 | 0.87 | 0.405 0.375 0.139 | 0.59 | F25 | 1.89 |
| Ca3 | 0.87 | 0.214 0.062 0.796 | 0.61 | F14 | 1.90 |
| F9 | 0.86 | 0.595 0.562 0.694 | 0.53 | Cr2 | 2.11 |
| F12 | 0.86 | 0.190 0.875 0.102 | 0.57 | Ga3 | 2.15 |
| F6 | 0.86 | 0.310 0.500 0.759 | 0.53 | Cr2 | 2.04 |
| F13 | 0.86 | 0.476 0.604 0.565 | 0.58 | Ga4 | 2.28 |
| F16 | 0.86 | 0.143 0.646 0.889 | 0.55 | Cr1 | 2.13 |
| F35 | 0.86 | 0.167 0.354 0.380 | 0.55 | Cr4 | 2.12 |
| F28 | 0.86 | 0.786 0.333 0.028 | 0.57 | Ga3 | 2.14 |
| F19 | 0.86 | 0.714 0.875 0.593 | 0.54 | Ga1 | 2.12 |
| F10 | 0.86 | 0.333 0.292 0.509 | 0.53 | Cr3 | 2.13 |
| F34 | 0.86 | 0.810 0.542 0.407 | 0.58 | Ga4 | 2.12 |
| F32 | 0.86 | 0.976 0.833 0.222 | 0.54 | Ga3 | 2.12 |
| F27 | 0.86 | 0.143 0.562 0.231 | 0.57 | Cr4 | 2.10 |
| F14 | 0.86 | 0.452 0.833 0.722 | 0.55 | Ga1 | 2.18 |
| F18 | 0.86 | 0.905 0.083 0.787 | 0.52 | Cr2 | 2.12 |
| F31 | 0.86 | 0.952 0.625 0.074 | 0.59 | Cr1 | 2.25 |
| F4 | 0.86 | 0.000 0.562 0.546 | 0.52 | Ga4 | 2.06 |
| F3 | 0.86 | 0.643 0.042 0.843 | 0.54 | Cr2 | 2.03 |
| F25 | 0.86 | 0.667 0.354 0.185 | 0.54 | Ga3 | 2.16 |
| F7 | 0.86 | 0.167 0.354 0.657 | 0.52 | Ga1 | 2.14 |
| F23 | 0.86 | 0.048 0.292 0.148 | 0.55 | Ga3 | 2.12 |
| F29 | 0.85 | 0.476 0.583 0.019 | 0.55 | Ga2 | 2.07 |
| F1 | 0.85 | 0.905 0.042 0.954 | 0.55 | Ga2 | 2.09 |
| F33 | 0.85 | 0.238 0.646 0.417 | 0.56 | Cr3 | 2.19 |
| F21 | 0.85 | 0.071 0.021 0.306 | 0.53 | Cr4 | 2.01 |
| F15 | 0.85 | 0.738 0.646 0.917 | 0.56 | Cr1 | 2.12 |
| F30 | 0.85 | 0.452 0.000 0.454 | 0.53 | Ga4 | 2.09 |
| F24 | 0.85 | 0.548 0.375 0.343 | 0.55 | Cr3 | 2.12 |
| F11 | 0.85 | 0.929 0.812 0.417 | 0.57 | Ga4 | 2.05 |
| F36 | 0.85 | 0.357 0.042 0.259 | 0.54 | Cr4 | 2.19 |
| F2 | 0.85 | 0.214 0.958 0.593 | 0.53 | Ga1 | 2.09 |
| F5 | 0.85 | 0.667 0.104 0.676 | 0.53 | Ga1 | 2.12 |
| F17 | 0.85 | 0.952 0.354 0.880 | 0.55 | Cr1 | 2.04 |
| F22 | 0.85 | 0.405 0.875 0.926 | 0.54 | Ca2 | 1.99 |
| F20 | 0.85 | 0.619 0.042 0.111 | 0.56 | Ca4 | 2.11 |
| F8 | 0.85 | 0.810 0.146 0.519 | 0.54 | Cr3 | 2.25 |
| F26 | 0.85 | 0.286 0.167 0.028 | 0.55 | Cr1 | 2.21 |
| Cr3 | 0.79 | 0.571 0.354 0.463 | 0.51 | F24 | 1.66 |
| Cr1 | 0.79 | 0.048 0.375 0.972 | 0.50 | F17 | 1.57 |
| Cr2 | 0.79 | 0.619 0.292 0.778 | 0.45 | F18 | 1.70 |
| Cr4 | 0.78 | 0.071 0.354 0.287 | 0.45 | F35 | 1.51 |

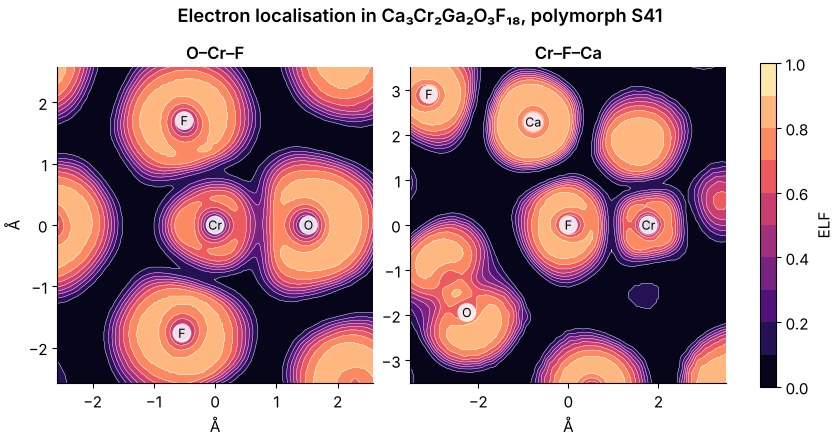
The electron localisation function of the valence electrons in planes through O–Cr–F and Cr–F–Ca. Atoms within 0.35 Å of a plane are labelled, and values inside their cores mean nothing. Any specks or ragged edges where the density is low are numerical noise.

VASP averages an electron's electrostatic energy in the smooth density over a small sphere round each nucleus. Between atoms of one element, a lower energy tends to bind the core electrons more tightly. It isn't a core level, which also feels exchange and correlation, and the true shape of the atom's own shells inside its sphere. So calculated core levels can split by more or less. These are VASP's values in eV, with the atoms in order of atomic number.

```
 average (electrostatic) potential at core
       1-124.5979       2-124.5968       3-124.4527       4-124.9094       5-124.8981
       6-124.1592       7-119.9751       8-120.0176       9-121.1145      10-119.5206
      11-119.7609      12-120.6441      13-119.9136      14-120.0082      15-120.6278
      16-120.2120      17-120.2309      18-120.9040      19-120.5738      20-119.3377
      21-119.6790      22-120.5011      23-119.8647      24-120.9364      25-120.5890
      26-120.4263      27-120.7414      28-120.6452      29-121.1620      30-119.5658
      31-120.1615      32-120.4048      33-120.2810      34-120.6394      35-119.9887
      36-120.1063      37-120.8886      38-119.6728      39-119.2238      40-120.2423
      41-120.5162      42-119.6703      43-100.3107      44-100.8205      45-100.4610
      46-100.5066      47-100.4384      48-100.3458      49-102.0252      50-105.0813
      51-101.7307      52-104.9037      53-118.4208      54-118.8113      55-118.8818
      56-118.5092
```

| Site | Energy at the core (eV) | Below the element's mean (eV) | Madelung potential of the Bader charges (V) | Of the nominal charges (V) |
| --- | --- | --- | --- | --- |
| Ca1 | -100.311 | -0.17 | -15.18 | -17.83 |
| Ca2 | -100.820 | +0.34 | -15.15 | -19.49 |
| Ca3 | -100.461 | -0.02 | -15.41 | -20.02 |
| Ca4 | -100.507 | +0.03 | -14.62 | -18.96 |
| Ca5 | -100.438 | -0.04 | -15.79 | -13.47 |
| Ca6 | -100.346 | -0.13 | -15.61 | -17.32 |
| Cr1 | -102.025 | -1.41 | -21.11 | -45.20 |
| Cr2 | -105.081 | +1.65 | -22.91 | -55.94 |
| Cr3 | -101.731 | -1.70 | -21.72 | -41.04 |
| Cr4 | -104.904 | +1.47 | -23.20 | -53.62 |
| Ga1 | -118.421 | -0.23 | -22.80 | -30.80 |
| Ga2 | -118.811 | +0.16 | -21.53 | -28.24 |
| Ga3 | -118.882 | +0.23 | -21.95 | -31.81 |
| Ga4 | -118.509 | -0.15 | -22.03 | -24.09 |
| O1 | -124.598 | 0.00 | -2.24 | -9.97 |
| O2 | -124.597 | -0.01 | -3.37 | -10.39 |
| O3 | -124.453 | -0.15 | +8.26 | +31.29 |
| O4 | -124.909 | +0.31 | -1.20 | -10.52 |
| O5 | -124.898 | +0.30 | -3.59 | -10.82 |
| O6 | -124.159 | -0.44 | +7.94 | +27.93 |
| F1 | -119.975 | -0.27 | +10.15 | +14.75 |
| F2 | -120.018 | -0.23 | +10.24 | +12.37 |
| F3 | -121.115 | +0.87 | +10.26 | +18.52 |
| F4 | -119.521 | -0.72 | +8.93 | +14.82 |
| F5 | -119.761 | -0.48 | +10.08 | +12.68 |
| F6 | -120.644 | +0.40 | +8.07 | +15.12 |
| F7 | -119.914 | -0.33 | +10.01 | +9.96 |
| F8 | -120.008 | -0.23 | +10.57 | +25.64 |
| F9 | -120.628 | +0.38 | +8.05 | +15.13 |
| F10 | -120.212 | -0.03 | +9.63 | +26.23 |
| F11 | -120.231 | -0.01 | +10.30 | +17.96 |
| F12 | -120.904 | +0.66 | +11.10 | +10.99 |
| F13 | -120.574 | +0.33 | +10.72 | +25.70 |
| F14 | -119.338 | -0.91 | +8.77 | +5.93 |
| F15 | -119.679 | -0.56 | +8.75 | +18.48 |
| F16 | -120.501 | +0.26 | +10.15 | +21.42 |
| F17 | -119.865 | -0.38 | +9.24 | +20.58 |
| F18 | -120.936 | +0.69 | +9.86 | +15.11 |
| F19 | -120.589 | +0.35 | +10.39 | +13.54 |
| F20 | -120.426 | +0.18 | +11.24 | +9.59 |
| F21 | -120.741 | +0.50 | +9.92 | +21.33 |
| F22 | -120.645 | +0.40 | +10.80 | +13.52 |
| F23 | -121.162 | +0.92 | +11.35 | +18.77 |
| F24 | -119.566 | -0.68 | +8.66 | +23.45 |
| F25 | -120.162 | -0.08 | +10.36 | +8.81 |
| F26 | -120.405 | +0.16 | +11.20 | +21.92 |
| F27 | -120.281 | +0.04 | +8.49 | +14.39 |
| F28 | -120.639 | +0.40 | +10.36 | +22.17 |
| F29 | -119.989 | -0.25 | +9.83 | +9.65 |
| F30 | -120.106 | -0.14 | +10.59 | +19.72 |
| F31 | -120.889 | +0.65 | +11.61 | +21.89 |
| F32 | -119.673 | -0.57 | +9.09 | +7.14 |
| F33 | -119.224 | -1.02 | +8.18 | +23.71 |
| F34 | -120.242 | 0.00 | +9.93 | +25.40 |
| F35 | -120.516 | +0.27 | +7.99 | +24.17 |
| F36 | -119.670 | -0.57 | +9.88 | +14.00 |

The Madelung potentials are Ewald sums over point charges at the other nuclei. A higher one binds electrons more tightly, but it leaves out the atom's own charge and the shapes of its neighbours, so it need not follow small shifts. Their energy, E = ½ Σ qV, is -7.30 eV per atom with the Bader charges and -21.28 with the nominal ones.

## Thermal expansion and heat capacity of polymorph S41

The phonons here are calculated in the learned interatomic potential that was used for the structure search.

A harmonic crystal doesn't expand. A real one does because its frequencies change with strain, so that straining it can lower the phonons' free energy at the cost of some elastic energy. Two routes are taken. The first expands to first order about the static structure, which gives every direction. The second finds the least of the free energy over several volumes, which also gives the bulk modulus against temperature, but it keeps the static shape of the cell at each volume. Neither includes the change of frequency that the phonons' own amplitudes bring.

### Polymorph S41

The structure (P1, 56 atoms) was taken from DFT and relaxed again in the learned potential, since phonons need a structure at rest in the forces that are used. Its volume went from 13.575 to 13.747 Å³ per atom, a change of 1.3%, and the furthest that an atom moved within the cell was 0.077 Å. The conventional cell is then a = 6.877, b = 7.301 and c = 17.037 Å, with α = 78.6°, β = 83.4° and γ = 66.7°.

The force constants come from moving each of the 56 atoms of the primitive cell by ±0.02 Å along three axes, in a supercell of 3136 atoms whose shortest repeat is 37.4 Å. On a mesh of 10×8×4 wave vectors, which avoids Γ, the frequencies reach 47.94 THz and average 9.40 THz. The lowest is 0.24 THz, so none is imaginary.

The mesh's modes are spread as follows, per atom of the crystal. Each mode is divided among the elements by their shares of its kinetic energy.

| Frequency (THz) | All | O | F | Ca | Cr | Ga |
| --- | --- | --- | --- | --- | --- | --- |
| 0.00 to 1.60 | 0.1092 | 0.0461 | 0.0312 | 0.0094 | 0.0118 | 0.0107 |
| 1.60 to 3.20 | 0.3340 | 0.1116 | 0.1249 | 0.0335 | 0.0307 | 0.0333 |
| 3.20 to 4.79 | 0.3470 | 0.0465 | 0.2056 | 0.0491 | 0.0177 | 0.0282 |
| 4.79 to 6.39 | 0.3675 | 0.0114 | 0.2442 | 0.0674 | 0.0155 | 0.0291 |
| 6.39 to 7.99 | 0.3194 | 0.0098 | 0.2149 | 0.0608 | 0.0104 | 0.0235 |
| 7.99 to 9.59 | 0.2865 | 0.0148 | 0.1950 | 0.0432 | 0.0142 | 0.0193 |
| 9.59 to 11.19 | 0.3375 | 0.0125 | 0.2542 | 0.0340 | 0.0178 | 0.0189 |
| 11.19 to 12.79 | 0.2133 | 0.0051 | 0.1693 | 0.0175 | 0.0115 | 0.0099 |
| 12.79 to 14.38 | 0.1357 | 0.0002 | 0.1158 | 0.0029 | 0.0073 | 0.0096 |
| 14.38 to 15.98 | 0.1531 | 0.0001 | 0.1238 | 0.0014 | 0.0147 | 0.0131 |
| 15.98 to 17.58 | 0.1079 | 0.0004 | 0.0865 | 0.0005 | 0.0097 | 0.0109 |
| 17.58 to 19.18 | 0.1325 | 0.0002 | 0.1063 | 0.0011 | 0.0183 | 0.0066 |
| 19.18 to 20.78 | 0.0735 | 0.0004 | 0.0500 | 0.0006 | 0.0215 | 0.0012 |
| 20.78 to 22.37 | 0.0114 | 0.0000 | 0.0070 | 0.0001 | 0.0043 | 0.0001 |
| 30.36 to 31.96 | 0.0179 | 0.0134 | 0.0000 | 0.0000 | 0.0044 | 0.0000 |
| 31.96 to 33.56 | 0.0179 | 0.0133 | 0.0000 | 0.0000 | 0.0045 | 0.0000 |
| 46.35 to 47.94 | 0.0357 | 0.0357 | 0.0000 | 0.0000 | 0.0000 | 0.0000 |

#### Heat capacity and entropy

With x = hν/kT, a mode adds k·x²eˣ/(eˣ − 1)² to the heat capacity, k[x/(eˣ − 1) − ln(1 − e⁻ˣ)] to the entropy, and hν/2 + kT ln(1 − e⁻ˣ) to the free energy. These are averaged over the mesh, and given per atom. The mean square frequency is 137.53 THz², which corresponds to a Debye temperature of (h/k)·√(5⟨ν²⟩/3) = 727 K.

| T (K) | Free energy (meV) | Energy (meV) | Entropy (k) | Cv (k) | Cv (J/(g K)) |
| --- | --- | --- | --- | --- | --- |
| 0 | 58.31 | 58.31 | 0.0000 | 0.0000 | 0.0000 |
| 30 | 58.23 | 58.50 | 0.1062 | 0.2274 | 0.0702 |
| 40 | 58.10 | 58.75 | 0.1903 | 0.3648 | 0.1127 |
| 50 | 57.89 | 59.13 | 0.2869 | 0.5071 | 0.1567 |
| 75 | 56.99 | 60.60 | 0.5595 | 0.8581 | 0.2651 |
| 100 | 55.47 | 62.81 | 0.8512 | 1.1785 | 0.3640 |
| 125 | 53.32 | 65.65 | 1.1448 | 1.4555 | 0.4496 |
| 150 | 50.54 | 69.04 | 1.4314 | 1.6881 | 0.5215 |
| 200 | 43.20 | 77.12 | 1.9683 | 2.0386 | 0.6297 |
| 250 | 33.66 | 86.45 | 2.4504 | 2.2755 | 0.7029 |
| 300 | 22.16 | 96.63 | 2.8805 | 2.4383 | 0.7532 |
| 350 | 8.90 | 107.39 | 3.2655 | 2.5532 | 0.7887 |
| 400 | −5.93 | 118.58 | 3.6122 | 2.6368 | 0.8145 |
| 450 | −22.18 | 130.08 | 3.9265 | 2.6993 | 0.8338 |
| 500 | −39.72 | 141.82 | 4.2135 | 2.7472 | 0.8486 |
| 600 | −78.28 | 165.81 | 4.7208 | 2.8146 | 0.8694 |
| 700 | −120.89 | 190.26 | 5.1582 | 2.8585 | 0.8830 |
| 800 | −167.02 | 215.04 | 5.5420 | 2.8887 | 0.8924 |
| 900 | −216.28 | 240.03 | 5.8836 | 2.9103 | 0.8990 |
| 1000 | −268.33 | 265.18 | 6.1911 | 2.9263 | 0.9040 |

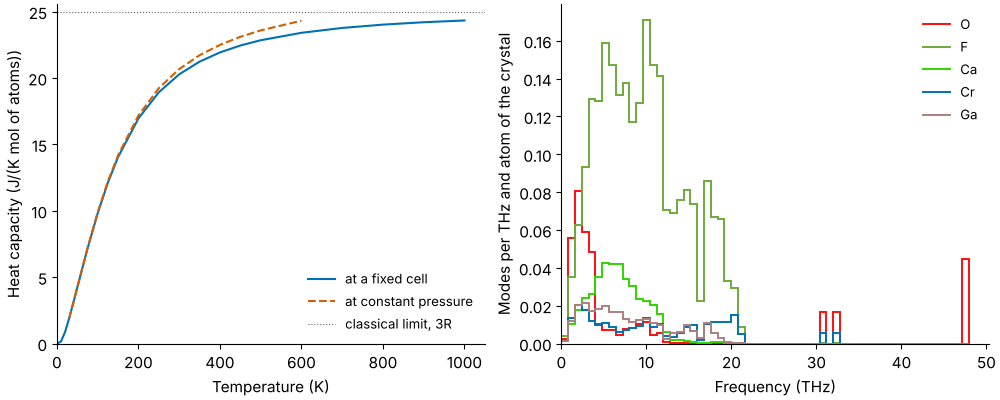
The lattice's heat capacity in S41 (left), and the density of the phonons from which it comes, divided among the elements by their shares of each mode's kinetic energy (right). The curve at constant pressure ends before the strain from warming passes 1.7% in the mean or 3% in one direction.

#### Stiffness

The cell was strained by ±0.6% in each of the six Voigt directions, with shears as engineering strains, and its atoms were relaxed each time. x, y and z are the Cartesian axes in which the conventional cell's unit vectors are a = (1.000, 0.000, 0.000), b = (0.395, 0.919, −0.007), c = (0.115, 0.173, 0.978). Stresses are in GPa, and positive in tension.

| Strain | xx | yy | zz | yz | xz | xy | Energy (meV/atom) | Largest shift (Å) |
| --- | --- | --- | --- | --- | --- | --- | --- | --- |
| +xx | 0.479 | 0.116 | 0.138 | −0.001 | 0.029 | −0.009 | 0.126 | 0.064 |
| −xx | −0.492 | −0.123 | −0.144 | 0.002 | −0.035 | 0.011 | 0.126 | 0.070 |
| +yy | 0.117 | 0.315 | 0.170 | 0.036 | −0.031 | −0.007 | 0.084 | 0.020 |
| −yy | −0.122 | −0.327 | −0.178 | −0.037 | 0.030 | 0.009 | 0.086 | 0.021 |
| +zz | 0.139 | 0.167 | 0.387 | 0.034 | −0.025 | −0.006 | 0.100 | 0.017 |
| −zz | −0.142 | −0.180 | −0.401 | −0.036 | 0.024 | 0.007 | 0.105 | 0.018 |
| +yz | −0.001 | 0.036 | 0.034 | 0.065 | −0.016 | 0.016 | 0.019 | 0.020 |
| −yz | 0.002 | −0.037 | −0.036 | −0.064 | 0.015 | −0.016 | 0.019 | 0.021 |
| +xz | 0.031 | −0.031 | −0.025 | −0.015 | 0.137 | −0.006 | 0.038 | 0.036 |
| −xz | −0.031 | 0.029 | 0.023 | 0.014 | −0.140 | 0.006 | 0.038 | 0.033 |
| +xy | −0.010 | −0.009 | −0.007 | 0.016 | −0.006 | 0.099 | 0.028 | 0.030 |
| −xy | 0.010 | 0.007 | 0.006 | −0.016 | 0.006 | −0.096 | 0.027 | 0.034 |

Each column of the stiffness is the difference between two such stresses over 0.012. So C₁₁ = (0.479 − (−0.492))/0.012 = 80.9 GPa. Making the matrix symmetric and giving it the relaxed structure's symmetry changes no entry by more than 0.1 GPa.

| C (GPa) | xx | yy | zz | yz | xz | xy |
| --- | --- | --- | --- | --- | --- | --- |
| xx | 80.9 | 19.9 | 23.4 | −0.3 | 5.2 | −1.6 |
| yy | 19.9 | 53.6 | 28.9 | 6.1 | −5.1 | −1.3 |
| zz | 23.4 | 28.9 | 65.7 | 5.9 | −4.1 | −1.1 |
| yz | −0.3 | 6.1 | 5.9 | 10.8 | −2.5 | 2.7 |
| xz | 5.2 | −5.1 | −4.1 | −2.5 | 23.0 | −1.0 |
| xy | −1.6 | −1.3 | −1.1 | 2.7 | −1.0 | 16.3 |

Its least eigenvalue is 8.5 GPa, so it resists every strain. Its inverse is the compliance S, and one over the sum of S's upper left nine entries is the static bulk modulus under even pressure, 35.3 GPa.

#### Grüneisen parameters

The force constants were calculated again in each of the twelve strained cells. A mode with eigenvector e and angular frequency ω then has γᵢ = −⟨e|∂D/∂εᵢ|e⟩/(2ω²) = −∂ln ω/∂εᵢ, where D is the dynamical matrix, and its volume parameter is the mean of γ along x, y and z. The optical modes at Γ are these. Modes within 0.005 THz share their mean. No separate long-range electric term is added to the phonons, so the splitting of longitudinal from transverse optical modes is missing at Γ and rough near it.

| Mode | THz | Mostly | γ xx | γ yy | γ zz | γ volume |
| --- | --- | --- | --- | --- | --- | --- |
| 4 | 0.79 | O 51% | −1.26 | 3.21 | 4.96 | 2.30 |
| 5 | 0.96 | O 61% | 0.12 | 6.14 | 7.10 | 4.45 |
| 6 | 1.23 | O 77% | −3.94 | 1.99 | 3.08 | 0.38 |
| 7 | 1.28 | F 41% | 0.36 | 0.64 | 1.86 | 0.95 |
| 8 | 1.44 | F 38% | −0.30 | 2.02 | 2.16 | 1.29 |
| 9 | 1.65 | O 63% | 2.62 | 5.65 | 4.15 | 4.14 |
| 10 | 1.74 | O 67% | 3.71 | 6.45 | 5.10 | 5.09 |
| 11 | 1.87 | F 35% | −0.77 | 1.14 | 1.73 | 0.70 |
| 12 | 1.89 | O 53% | −0.11 | 4.15 | 3.04 | 2.36 |
| 13 | 2.07 | F 44% | 0.45 | 0.63 | 1.16 | 0.74 |
| 14 | 2.19 | O 64% | 2.36 | 2.60 | 1.95 | 2.30 |
| 15 | 2.34 | O 73% | 3.85 | 4.60 | 2.12 | 3.52 |
| 16 | 2.37 | F 47% | 0.25 | 1.23 | 1.76 | 1.08 |
| 17 | 2.57 | F 45% | 1.29 | 1.52 | 1.08 | 1.30 |
| 18 | 2.80 | O 40% | 0.15 | 1.40 | 0.35 | 0.64 |
| 19 | 2.80 | F 44% | 0.15 | 1.40 | 0.35 | 0.64 |
| 20 | 2.84 | F 43% | 0.92 | 1.02 | 0.91 | 0.95 |
| 21 | 2.89 | F 41% | 0.09 | 0.19 | 0.83 | 0.37 |
| 22 | 2.95 | F 50% | 1.47 | 1.15 | 0.83 | 1.15 |
| 23 | 3.00 | F 60% | 2.03 | 1.19 | 0.20 | 1.14 |
| 24 | 3.09 | O 66% | 2.08 | 2.39 | 2.18 | 2.21 |
| 25 | 3.17 | F 56% | 0.21 | 2.26 | 1.49 | 1.32 |
| 26 | 3.20 | F 59% | 0.75 | 1.33 | 1.30 | 1.13 |
| 27 | 3.30 | F 65% | 0.44 | 1.80 | 1.69 | 1.31 |
| 28 | 3.32 | O 54% | 1.69 | 4.42 | 1.94 | 2.68 |
| 29 | 3.45 | O 37% | 0.91 | 1.22 | 1.40 | 1.18 |
| 30 | 3.53 | F 54% | 0.54 | 1.20 | 1.68 | 1.14 |
| 31 | 3.56 | F 36% | 0.73 | 1.16 | 1.24 | 1.04 |
| 32 | 3.64 | F 72% | 0.34 | 0.56 | 0.47 | 0.46 |
| 33 | 3.77 | F 57% | 1.09 | 0.53 | 1.06 | 0.90 |
| 34 | 3.81 | F 56% | 0.99 | 0.89 | 1.27 | 1.05 |
| 35 | 4.00 | F 66% | 0.75 | 0.74 | 0.64 | 0.71 |
| 36 | 4.11 | F 65% | 0.34 | 0.67 | 0.99 | 0.67 |
| 37 | 4.25 | F 60% | 1.09 | 1.23 | 0.93 | 1.08 |
| 38 | 4.34 | F 53% | 1.05 | 0.42 | 0.79 | 0.75 |
| 39 | 4.38 | F 57% | 0.21 | 0.34 | 0.69 | 0.41 |
| 40 | 4.46 | F 59% | 0.21 | 0.84 | 0.90 | 0.65 |
| 41 | 4.52 | F 61% | 0.88 | 0.46 | 0.56 | 0.63 |
| 42 | 4.61 | F 74% | 0.29 | 0.66 | 0.70 | 0.55 |
| 43 | 4.66 | F 79% | 0.17 | 0.40 | 0.29 | 0.29 |
| 44 | 4.73 | F 62% | 0.63 | 0.77 | 1.23 | 0.88 |
| 45 | 4.80 | F 57% | 0.48 | 0.29 | 0.69 | 0.48 |
| 46 | 4.86 | F 78% | 0.49 | 0.14 | 0.25 | 0.29 |
| 47 | 4.94 | F 73% | 0.21 | 0.23 | 0.39 | 0.28 |
| 48 | 5.03 | F 69% | 0.17 | 0.68 | 0.70 | 0.52 |
| 49 | 5.06 | F 75% | 0.19 | 0.18 | 0.68 | 0.35 |
| 50 | 5.13 | F 63% | 0.69 | 0.67 | 1.08 | 0.82 |
| 51 | 5.17 | F 74% | 0.29 | 0.41 | 0.58 | 0.43 |
| 52 | 5.35 | F 81% | 0.43 | 0.55 | 0.72 | 0.57 |
| 53 | 5.42 | F 63% | 0.32 | 0.47 | 0.69 | 0.49 |
| 54 | 5.52 | F 64% | 0.60 | 0.62 | 1.05 | 0.75 |
| 55 | 5.62 | F 56% | 0.75 | 0.43 | 0.23 | 0.47 |
| 56 | 5.63 | F 71% | 0.27 | 0.91 | 0.68 | 0.62 |
| 57 | 5.73 | F 66% | 0.75 | 0.97 | 0.46 | 0.73 |
| 58 | 5.80 | F 68% | 0.60 | 1.05 | 1.31 | 0.99 |
| 59 | 5.85 | F 71% | 0.91 | 0.38 | 0.79 | 0.69 |
| 60 | 5.92 | F 57% | 1.61 | 0.58 | 1.08 | 1.09 |
| 61 | 5.99 | F 60% | 1.51 | 0.43 | 0.66 | 0.87 |
| 62 | 6.06 | F 70% | 1.06 | 0.55 | 1.28 | 0.96 |
| 63 | 6.17 | F 71% | 0.90 | 0.81 | 1.17 | 0.96 |
| 64 | 6.26 | F 71% | 0.17 | 0.73 | 0.75 | 0.55 |
| 65 | 6.29 | F 60% | 0.20 | 0.51 | 0.64 | 0.45 |
| 66 | 6.36 | F 75% | 0.80 | 0.37 | 0.59 | 0.59 |
| 67 | 6.52 | F 72% | 0.42 | 0.72 | 1.45 | 0.86 |
| 68 | 6.57 | F 60% | 0.80 | 0.54 | 1.04 | 0.79 |
| 69 | 6.61 | F 62% | 0.73 | 0.15 | 0.50 | 0.46 |
| 70 | 6.74 | F 65% | 0.10 | 0.82 | 0.85 | 0.59 |
| 71 | 6.77 | F 69% | 0.61 | 0.36 | 0.68 | 0.55 |
| 72 | 6.95 | F 71% | 0.67 | 0.56 | 0.74 | 0.66 |
| 73 | 7.10 | F 58% | 0.78 | 0.50 | 1.33 | 0.87 |
| 74 | 7.20 | F 60% | 0.98 | 0.21 | 0.67 | 0.62 |
| 75 | 7.24 | F 70% | 0.76 | 0.55 | 0.68 | 0.66 |
| 76 | 7.33 | F 58% | 0.74 | 0.34 | 0.55 | 0.54 |
| 77 | 7.39 | F 64% | 1.24 | 0.56 | 0.70 | 0.83 |
| 78 | 7.57 | F 81% | 0.67 | 0.28 | 0.60 | 0.52 |
| 79 | 7.70 | F 68% | 0.81 | 0.73 | 1.21 | 0.92 |
| 80 | 7.71 | F 61% | 1.07 | 0.28 | 0.75 | 0.70 |
| 81 | 7.85 | F 78% | 0.70 | 0.37 | 0.64 | 0.57 |
| 82 | 7.95 | F 70% | 1.14 | 0.52 | 0.75 | 0.80 |
| 83 | 8.01 | F 76% | 0.79 | 0.38 | 0.38 | 0.52 |
| 84 | 8.07 | F 69% | 0.76 | 0.79 | 0.83 | 0.80 |
| 85 | 8.16 | F 73% | 0.85 | 0.64 | 0.65 | 0.72 |
| 86 | 8.29 | F 69% | 0.69 | 0.72 | 1.08 | 0.83 |
| 87 | 8.45 | F 69% | 1.43 | 0.74 | 1.08 | 1.08 |
| 88 | 8.56 | F 70% | 2.14 | 0.78 | 1.29 | 1.40 |
| 89 | 8.70 | F 60% | 1.14 | 0.71 | 0.81 | 0.89 |
| 90 | 8.75 | F 65% | 1.26 | 0.83 | 0.81 | 0.97 |
| 91 | 8.81 | F 66% | 1.17 | 0.86 | 0.62 | 0.88 |
| 92 | 8.90 | F 74% | 1.19 | 0.56 | 0.92 | 0.89 |
| 93 | 8.93 | F 57% | 1.77 | 0.62 | 0.65 | 1.01 |
| 94 | 8.99 | F 64% | 0.67 | 0.43 | 0.63 | 0.58 |
| 95 | 9.05 | F 69% | 0.66 | 0.55 | 0.63 | 0.62 |
| 96 | 9.16 | F 68% | 0.61 | 0.32 | 0.85 | 0.60 |
| 97 | 9.35 | F 69% | 0.69 | 0.31 | 0.57 | 0.53 |
| 98 | 9.41 | F 67% | 1.08 | 0.56 | 0.69 | 0.78 |
| 99 | 9.50 | F 70% | 0.73 | 0.43 | 0.69 | 0.62 |
| 100 | 9.62 | F 78% | 0.70 | 0.69 | 0.71 | 0.70 |
| 101 | 9.72 | F 78% | 0.57 | 0.57 | 0.93 | 0.69 |
| 102 | 9.83 | F 77% | 0.59 | 0.55 | 0.76 | 0.63 |
| 103 | 9.90 | F 69% | 0.58 | 0.49 | 0.73 | 0.60 |
| 104 | 9.98 | F 67% | 0.76 | 0.52 | 0.74 | 0.67 |
| 105 | 10.04 | F 79% | 0.42 | 0.48 | 0.63 | 0.51 |
| 106 | 10.09 | F 74% | 0.75 | 0.50 | 0.53 | 0.59 |
| 107 | 10.20 | F 77% | 0.77 | 0.64 | 0.69 | 0.70 |
| 108 | 10.29 | F 70% | 0.91 | 0.58 | 0.65 | 0.72 |
| 109 | 10.30 | F 69% | 0.49 | 0.61 | 0.49 | 0.53 |
| 110 | 10.40 | F 74% | 0.50 | 0.76 | 0.98 | 0.75 |
| 111 | 10.45 | F 75% | 0.63 | 0.70 | 0.75 | 0.70 |
| 112 | 10.59 | F 82% | 0.38 | 0.40 | 0.52 | 0.43 |
| 113 | 10.70 | F 80% | 0.53 | 0.50 | 0.41 | 0.48 |
| 114 | 10.78 | F 74% | 0.58 | 0.55 | 0.68 | 0.60 |
| 115 | 10.91 | F 76% | 0.89 | 0.58 | 0.54 | 0.67 |
| 116 | 10.94 | F 79% | 0.34 | 0.99 | 0.72 | 0.69 |
| 117 | 11.02 | F 76% | 0.61 | 0.85 | 0.78 | 0.75 |
| 118 | 11.11 | F 75% | 0.32 | 0.58 | 0.66 | 0.52 |
| 119 | 11.14 | F 77% | 0.86 | 0.55 | 0.75 | 0.72 |
| 120 | 11.33 | F 83% | 0.73 | 0.51 | 0.69 | 0.65 |
| 121 | 11.41 | F 76% | 0.49 | 0.37 | 0.54 | 0.47 |
| 122 | 11.44 | F 78% | 0.98 | 0.31 | 0.52 | 0.61 |
| 123 | 11.59 | F 77% | 0.48 | 0.48 | 0.62 | 0.53 |
| 124 | 11.70 | F 76% | 0.46 | 0.41 | 0.66 | 0.51 |
| 125 | 11.84 | F 71% | 0.27 | 0.37 | 0.60 | 0.41 |
| 126 | 11.94 | F 85% | 0.50 | 0.48 | 0.48 | 0.49 |
| 127 | 12.28 | F 81% | 0.39 | 0.70 | 1.14 | 0.74 |
| 128 | 12.48 | F 89% | 0.95 | 0.55 | 0.63 | 0.71 |
| 129 | 12.65 | F 85% | 0.93 | 0.66 | 0.72 | 0.77 |
| 130 | 12.75 | F 82% | 0.42 | 0.56 | 0.65 | 0.54 |
| 131 | 12.89 | F 90% | 0.86 | 0.55 | 0.46 | 0.63 |
| 132 | 13.09 | F 78% | 0.53 | 0.65 | 0.67 | 0.62 |
| 133 | 13.56 | F 88% | 0.60 | 0.59 | 0.31 | 0.50 |
| 134 | 13.66 | F 87% | 0.30 | 0.56 | 0.52 | 0.46 |
| 135 | 13.78 | F 80% | 0.21 | 0.65 | 0.60 | 0.49 |
| 136 | 14.05 | F 83% | 1.58 | 0.38 | 0.20 | 0.72 |
| 137 | 14.21 | F 87% | 0.91 | 0.51 | 0.61 | 0.68 |
| 138 | 14.39 | F 80% | 0.54 | 0.45 | 0.51 | 0.50 |
| 139 | 14.52 | F 87% | 0.77 | 0.57 | 0.77 | 0.70 |
| 140 | 14.70 | F 83% | 0.57 | 0.59 | 0.56 | 0.57 |
| 141 | 14.86 | F 77% | 0.77 | 0.60 | 0.36 | 0.58 |
| 142 | 15.07 | F 85% | 0.27 | 0.37 | 0.37 | 0.34 |
| 143 | 15.13 | F 81% | 0.12 | 0.39 | 0.37 | 0.30 |
| 144 | 15.35 | F 79% | 0.47 | 0.45 | 0.22 | 0.38 |
| 145 | 15.63 | F 78% | 0.57 | 0.60 | 0.58 | 0.58 |
| 146 | 16.02 | F 81% | 0.52 | 0.61 | 0.56 | 0.57 |
| 147 | 16.30 | F 82% | 0.32 | 0.42 | 0.59 | 0.44 |
| 148 | 16.97 | F 85% | 0.42 | 0.50 | 0.45 | 0.45 |
| 149 | 17.26 | F 78% | 0.52 | 0.42 | 0.43 | 0.46 |
| 150 | 17.32 | F 80% | 0.45 | 0.38 | 0.36 | 0.40 |
| 151 | 17.41 | F 78% | 0.67 | 0.09 | 0.09 | 0.28 |
| 152 | 17.45 | F 82% | 0.46 | 0.37 | 0.42 | 0.42 |
| 153 | 17.52 | F 78% | 0.59 | 0.61 | 0.40 | 0.53 |
| 154 | 17.85 | F 83% | 0.58 | 0.20 | 0.38 | 0.39 |
| 155 | 17.90 | F 80% | 0.42 | 0.45 | 0.51 | 0.46 |
| 156 | 17.95 | F 82% | 0.37 | 0.55 | 0.55 | 0.49 |
| 157 | 18.50 | F 80% | 0.26 | 0.63 | 0.65 | 0.51 |
| 158 | 18.80 | F 70% | 0.31 | 0.40 | 0.36 | 0.36 |
| 159 | 19.05 | F 85% | 0.29 | 0.53 | 0.62 | 0.48 |
| 160 | 19.26 | F 79% | 0.14 | 0.55 | 0.61 | 0.43 |
| 161 | 19.49 | F 75% | 0.35 | 0.69 | 0.78 | 0.61 |
| 162 | 20.09 | F 66% | 0.29 | 0.24 | 0.38 | 0.30 |
| 163 | 20.37 | F 60% | 0.47 | 0.02 | 0.19 | 0.23 |
| 164 | 20.65 | F 67% | 0.24 | 0.18 | 0.31 | 0.24 |
| 165 | 30.51 | O 76% | 0.11 | 0.14 | 0.30 | 0.18 |
| 166 | 32.34 | O 74% | 0.38 | 0.01 | 0.04 | 0.14 |
| 167 | 47.91 | O 100% | −0.04 | 0.00 | 0.03 | −0.01 |
| 168 | 47.93 | O 100% | −0.05 | 0.03 | 0.02 | 0.00 |

Over the whole mesh, with the branches numbered by frequency at each wave vector:

| Branch | Range (THz) | Mean γ | Its standard deviation | Heat capacity at 300 K (k) | Mostly |
| --- | --- | --- | --- | --- | --- |
| 1 | 0.24 to 0.89 | 5.74 | 2.91 | 0.999 | O 73% |
| 2 | 0.33 to 1.12 | 0.01 | 1.75 | 0.998 | O 58% |
| 3 | 0.50 to 1.38 | 0.84 | 1.52 | 0.997 | O 34% |
| 4 | 0.81 to 1.55 | 1.26 | 1.06 | 0.996 | F 36% |
| 5 | 0.96 to 1.64 | 1.44 | 0.89 | 0.996 | F 33% |
| 6 | 1.06 to 1.70 | 1.75 | 0.93 | 0.995 | O 38% |
| 7 | 1.23 to 1.82 | 2.08 | 1.05 | 0.994 | O 42% |
| 8 | 1.44 to 1.88 | 2.57 | 1.04 | 0.994 | O 46% |
| 9 | 1.56 to 1.97 | 2.33 | 1.09 | 0.993 | O 44% |
| 10 | 1.69 to 2.08 | 2.04 | 0.84 | 0.992 | O 35% |
| 11 | 1.79 to 2.16 | 1.69 | 0.57 | 0.992 | F 36% |
| 12 | 1.88 to 2.20 | 1.74 | 0.49 | 0.991 | F 34% |
| 13 | 2.01 to 2.30 | 1.76 | 0.55 | 0.990 | O 37% |
| 14 | 2.16 to 2.38 | 2.02 | 0.77 | 0.989 | O 44% |
| 15 | 2.26 to 2.44 | 1.65 | 0.73 | 0.988 | O 35% |
| 16 | 2.32 to 2.55 | 1.36 | 0.50 | 0.987 | F 40% |
| 17 | 2.45 to 2.64 | 1.25 | 0.44 | 0.986 | F 45% |
| 18 | 2.54 to 2.76 | 1.03 | 0.36 | 0.985 | F 45% |
| 19 | 2.65 to 2.83 | 0.83 | 0.25 | 0.984 | F 48% |
| 20 | 2.72 to 2.89 | 0.88 | 0.21 | 0.983 | F 45% |
| 21 | 2.83 to 2.94 | 1.01 | 0.25 | 0.982 | F 40% |
| 22 | 2.89 to 3.04 | 1.22 | 0.28 | 0.982 | F 39% |
| 23 | 2.97 to 3.07 | 1.30 | 0.36 | 0.981 | F 41% |
| 24 | 3.05 to 3.18 | 1.39 | 0.35 | 0.980 | F 42% |
| 25 | 3.11 to 3.23 | 1.36 | 0.33 | 0.979 | F 45% |
| 26 | 3.19 to 3.32 | 1.82 | 0.56 | 0.978 | O 43% |
| 27 | 3.25 to 3.37 | 1.65 | 0.58 | 0.977 | F 42% |
| 28 | 3.31 to 3.44 | 1.35 | 0.43 | 0.976 | F 48% |
| 29 | 3.38 to 3.51 | 1.10 | 0.20 | 0.975 | F 49% |
| 30 | 3.44 to 3.56 | 1.08 | 0.19 | 0.974 | F 56% |
| 31 | 3.52 to 3.66 | 1.07 | 0.18 | 0.973 | F 61% |
| 32 | 3.60 to 3.74 | 0.88 | 0.18 | 0.972 | F 63% |
| 33 | 3.70 to 3.84 | 0.87 | 0.17 | 0.970 | F 65% |
| 34 | 3.77 to 3.92 | 0.88 | 0.16 | 0.969 | F 64% |
| 35 | 3.86 to 4.02 | 0.85 | 0.16 | 0.968 | F 64% |
| 36 | 3.94 to 4.18 | 0.82 | 0.16 | 0.966 | F 65% |
| 37 | 4.01 to 4.26 | 0.82 | 0.15 | 0.964 | F 61% |
| 38 | 4.13 to 4.36 | 0.74 | 0.12 | 0.962 | F 62% |
| 39 | 4.28 to 4.42 | 0.65 | 0.12 | 0.961 | F 65% |
| 40 | 4.38 to 4.51 | 0.71 | 0.13 | 0.959 | F 64% |
| 41 | 4.45 to 4.60 | 0.63 | 0.11 | 0.958 | F 65% |
| 42 | 4.52 to 4.68 | 0.65 | 0.13 | 0.956 | F 64% |
| 43 | 4.59 to 4.78 | 0.57 | 0.18 | 0.955 | F 66% |
| 44 | 4.67 to 4.82 | 0.53 | 0.12 | 0.954 | F 65% |
| 45 | 4.75 to 4.87 | 0.55 | 0.10 | 0.952 | F 66% |
| 46 | 4.82 to 4.96 | 0.54 | 0.13 | 0.951 | F 68% |
| 47 | 4.91 to 5.06 | 0.53 | 0.11 | 0.949 | F 65% |
| 48 | 4.97 to 5.14 | 0.49 | 0.12 | 0.947 | F 66% |
| 49 | 5.06 to 5.21 | 0.53 | 0.15 | 0.946 | F 63% |
| 50 | 5.12 to 5.30 | 0.53 | 0.15 | 0.944 | F 65% |
| 51 | 5.18 to 5.37 | 0.47 | 0.15 | 0.942 | F 67% |
| 52 | 5.29 to 5.46 | 0.50 | 0.12 | 0.941 | F 70% |
| 53 | 5.38 to 5.49 | 0.59 | 0.13 | 0.939 | F 68% |
| 54 | 5.42 to 5.56 | 0.60 | 0.12 | 0.938 | F 67% |
| 55 | 5.47 to 5.63 | 0.64 | 0.12 | 0.937 | F 68% |
| 56 | 5.52 to 5.71 | 0.71 | 0.12 | 0.935 | F 64% |
| 57 | 5.64 to 5.81 | 0.77 | 0.13 | 0.933 | F 67% |
| 58 | 5.71 to 5.85 | 0.76 | 0.13 | 0.931 | F 66% |
| 59 | 5.81 to 5.92 | 0.75 | 0.13 | 0.930 | F 65% |
| 60 | 5.87 to 6.02 | 0.81 | 0.13 | 0.928 | F 66% |
| 61 | 5.95 to 6.13 | 0.79 | 0.14 | 0.926 | F 66% |
| 62 | 6.05 to 6.19 | 0.80 | 0.13 | 0.924 | F 66% |
| 63 | 6.11 to 6.25 | 0.80 | 0.10 | 0.922 | F 69% |
| 64 | 6.20 to 6.35 | 0.73 | 0.08 | 0.920 | F 68% |
| 65 | 6.27 to 6.45 | 0.72 | 0.12 | 0.918 | F 65% |
| 66 | 6.36 to 6.54 | 0.70 | 0.09 | 0.916 | F 66% |
| 67 | 6.43 to 6.63 | 0.73 | 0.09 | 0.914 | F 66% |
| 68 | 6.53 to 6.71 | 0.73 | 0.11 | 0.912 | F 67% |
| 69 | 6.62 to 6.76 | 0.70 | 0.11 | 0.909 | F 66% |
| 70 | 6.72 to 6.87 | 0.67 | 0.11 | 0.907 | F 64% |
| 71 | 6.77 to 6.97 | 0.71 | 0.12 | 0.905 | F 65% |
| 72 | 6.89 to 7.06 | 0.71 | 0.10 | 0.902 | F 65% |
| 73 | 7.01 to 7.18 | 0.74 | 0.08 | 0.899 | F 66% |
| 74 | 7.09 to 7.26 | 0.75 | 0.10 | 0.897 | F 67% |
| 75 | 7.17 to 7.35 | 0.68 | 0.08 | 0.895 | F 65% |
| 76 | 7.25 to 7.49 | 0.67 | 0.09 | 0.892 | F 66% |
| 77 | 7.36 to 7.59 | 0.67 | 0.08 | 0.889 | F 67% |
| 78 | 7.42 to 7.67 | 0.70 | 0.09 | 0.887 | F 70% |
| 79 | 7.59 to 7.78 | 0.66 | 0.10 | 0.884 | F 71% |
| 80 | 7.65 to 7.83 | 0.69 | 0.10 | 0.881 | F 70% |
| 81 | 7.72 to 7.92 | 0.64 | 0.10 | 0.879 | F 73% |
| 82 | 7.80 to 7.98 | 0.74 | 0.10 | 0.877 | F 71% |
| 83 | 7.87 to 8.06 | 0.73 | 0.12 | 0.875 | F 71% |
| 84 | 7.96 to 8.15 | 0.76 | 0.12 | 0.872 | F 69% |
| 85 | 8.10 to 8.24 | 0.78 | 0.11 | 0.869 | F 69% |
| 86 | 8.19 to 8.34 | 0.92 | 0.13 | 0.866 | F 67% |
| 87 | 8.25 to 8.51 | 1.01 | 0.15 | 0.863 | F 67% |
| 88 | 8.47 to 8.65 | 0.85 | 0.25 | 0.858 | F 64% |
| 89 | 8.52 to 8.74 | 0.84 | 0.15 | 0.856 | F 64% |
| 90 | 8.63 to 8.81 | 0.83 | 0.12 | 0.853 | F 66% |
| 91 | 8.71 to 8.86 | 0.73 | 0.12 | 0.851 | F 67% |
| 92 | 8.79 to 8.96 | 0.70 | 0.13 | 0.848 | F 64% |
| 93 | 8.91 to 9.08 | 0.69 | 0.11 | 0.844 | F 69% |
| 94 | 8.99 to 9.15 | 0.69 | 0.08 | 0.841 | F 69% |
| 95 | 9.05 to 9.27 | 0.67 | 0.07 | 0.838 | F 70% |
| 96 | 9.16 to 9.34 | 0.66 | 0.07 | 0.835 | F 70% |
| 97 | 9.28 to 9.45 | 0.69 | 0.06 | 0.832 | F 71% |
| 98 | 9.38 to 9.54 | 0.67 | 0.07 | 0.829 | F 71% |
| 99 | 9.49 to 9.65 | 0.70 | 0.10 | 0.826 | F 72% |
| 100 | 9.57 to 9.72 | 0.62 | 0.08 | 0.823 | F 74% |
| 101 | 9.66 to 9.79 | 0.56 | 0.07 | 0.820 | F 75% |
| 102 | 9.74 to 9.86 | 0.57 | 0.08 | 0.818 | F 74% |
| 103 | 9.84 to 9.96 | 0.61 | 0.07 | 0.815 | F 72% |
| 104 | 9.90 to 10.05 | 0.62 | 0.08 | 0.813 | F 73% |
| 105 | 9.97 to 10.12 | 0.62 | 0.07 | 0.810 | F 75% |
| 106 | 10.04 to 10.17 | 0.64 | 0.06 | 0.808 | F 73% |
| 107 | 10.10 to 10.24 | 0.59 | 0.07 | 0.806 | F 75% |
| 108 | 10.22 to 10.35 | 0.64 | 0.08 | 0.802 | F 76% |
| 109 | 10.30 to 10.41 | 0.61 | 0.06 | 0.800 | F 75% |
| 110 | 10.36 to 10.47 | 0.65 | 0.06 | 0.797 | F 76% |
| 111 | 10.42 to 10.55 | 0.67 | 0.08 | 0.795 | F 76% |
| 112 | 10.51 to 10.68 | 0.56 | 0.07 | 0.792 | F 80% |
| 113 | 10.60 to 10.75 | 0.59 | 0.06 | 0.788 | F 79% |
| 114 | 10.69 to 10.83 | 0.54 | 0.07 | 0.785 | F 78% |
| 115 | 10.76 to 10.91 | 0.61 | 0.09 | 0.783 | F 76% |
| 116 | 10.87 to 11.02 | 0.61 | 0.05 | 0.779 | F 76% |
| 117 | 10.97 to 11.14 | 0.68 | 0.05 | 0.776 | F 75% |
| 118 | 11.06 to 11.30 | 0.65 | 0.07 | 0.772 | F 74% |
| 119 | 11.18 to 11.37 | 0.59 | 0.10 | 0.766 | F 75% |
| 120 | 11.32 to 11.45 | 0.65 | 0.08 | 0.763 | F 80% |
| 121 | 11.38 to 11.56 | 0.58 | 0.07 | 0.761 | F 81% |
| 122 | 11.46 to 11.67 | 0.58 | 0.05 | 0.758 | F 80% |
| 123 | 11.53 to 11.78 | 0.57 | 0.04 | 0.754 | F 77% |
| 124 | 11.66 to 11.88 | 0.54 | 0.06 | 0.750 | F 74% |
| 125 | 11.81 to 11.94 | 0.50 | 0.07 | 0.747 | F 75% |
| 126 | 11.86 to 12.05 | 0.59 | 0.09 | 0.745 | F 78% |
| 127 | 12.16 to 12.38 | 0.82 | 0.04 | 0.733 | F 82% |
| 128 | 12.40 to 12.54 | 0.67 | 0.11 | 0.725 | F 85% |
| 129 | 12.56 to 12.74 | 0.60 | 0.12 | 0.719 | F 85% |
| 130 | 12.67 to 12.92 | 0.67 | 0.09 | 0.714 | F 86% |
| 131 | 12.90 to 13.28 | 0.61 | 0.03 | 0.702 | F 84% |
| 132 | 13.07 to 13.37 | 0.61 | 0.04 | 0.698 | F 85% |
| 133 | 13.38 to 13.58 | 0.59 | 0.04 | 0.688 | F 89% |
| 134 | 13.53 to 13.72 | 0.48 | 0.10 | 0.683 | F 86% |
| 135 | 13.70 to 13.93 | 0.50 | 0.11 | 0.675 | F 84% |
| 136 | 14.00 to 14.15 | 0.57 | 0.08 | 0.667 | F 81% |
| 137 | 14.06 to 14.31 | 0.65 | 0.08 | 0.662 | F 88% |
| 138 | 14.34 to 14.52 | 0.56 | 0.06 | 0.653 | F 79% |
| 139 | 14.45 to 14.67 | 0.59 | 0.06 | 0.649 | F 81% |
| 140 | 14.55 to 14.91 | 0.56 | 0.03 | 0.642 | F 80% |
| 141 | 14.78 to 15.13 | 0.50 | 0.05 | 0.633 | F 81% |
| 142 | 15.07 to 15.28 | 0.37 | 0.04 | 0.626 | F 84% |
| 143 | 15.13 to 15.41 | 0.38 | 0.05 | 0.622 | F 81% |
| 144 | 15.32 to 15.61 | 0.47 | 0.06 | 0.614 | F 79% |
| 145 | 15.62 to 15.89 | 0.53 | 0.03 | 0.606 | F 80% |
| 146 | 15.89 to 16.02 | 0.56 | 0.02 | 0.597 | F 83% |
| 147 | 16.31 to 16.48 | 0.46 | 0.02 | 0.580 | F 82% |
| 148 | 16.90 to 17.13 | 0.43 | 0.02 | 0.558 | F 82% |
| 149 | 17.18 to 17.31 | 0.42 | 0.06 | 0.550 | F 78% |
| 150 | 17.29 to 17.38 | 0.40 | 0.05 | 0.546 | F 80% |
| 151 | 17.37 to 17.49 | 0.37 | 0.06 | 0.543 | F 80% |
| 152 | 17.45 to 17.70 | 0.40 | 0.06 | 0.538 | F 79% |
| 153 | 17.54 to 17.82 | 0.52 | 0.04 | 0.534 | F 77% |
| 154 | 17.83 to 18.00 | 0.45 | 0.03 | 0.526 | F 83% |
| 155 | 17.89 to 18.30 | 0.51 | 0.03 | 0.519 | F 78% |
| 156 | 17.97 to 18.50 | 0.47 | 0.05 | 0.511 | F 80% |
| 157 | 18.43 to 18.72 | 0.46 | 0.05 | 0.504 | F 81% |
| 158 | 18.54 to 18.90 | 0.45 | 0.04 | 0.498 | F 78% |
| 159 | 18.93 to 19.11 | 0.43 | 0.02 | 0.488 | F 85% |
| 160 | 19.14 to 19.39 | 0.59 | 0.06 | 0.480 | F 74% |
| 161 | 19.36 to 19.73 | 0.45 | 0.06 | 0.469 | F 71% |
| 162 | 19.87 to 20.17 | 0.31 | 0.02 | 0.453 | F 66% |
| 163 | 20.39 to 20.58 | 0.25 | 0.01 | 0.438 | F 63% |
| 164 | 20.60 to 21.19 | 0.22 | 0.01 | 0.425 | F 62% |
| 165 | 30.51 to 30.59 | 0.18 | 0.00 | 0.183 | O 75% |
| 166 | 32.30 to 32.35 | 0.15 | 0.00 | 0.154 | O 74% |
| 167 | 47.91 to 47.93 | −0.01 | 0.00 | 0.028 | O 100% |
| 168 | 47.92 to 47.94 | 0.00 | 0.00 | 0.028 | O 100% |

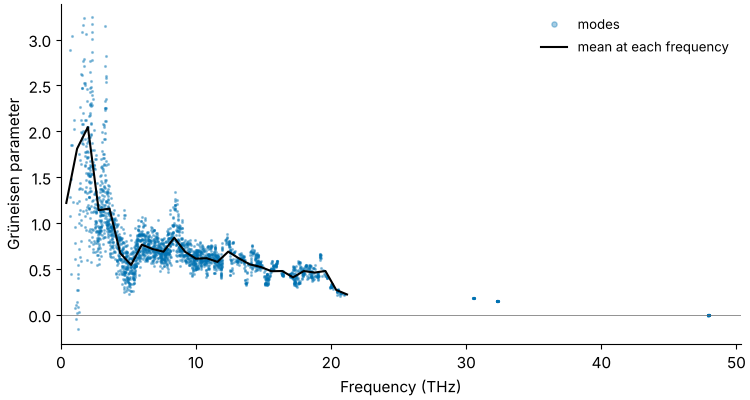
The volume Grüneisen parameters of 2,500 modes of S41 picked at random from the mesh, of which 34 lie outside the plot. A positive one softens as the crystal swells. Modes with a negative one hold 0.8% of the heat capacity at 300 K.

#### Expansion to first order

Warming at a fixed cell builds up a thermal pressure, positive in compression, whose slope with temperature is Σ c·γᵢ/V over the modes, where c is a mode's heat capacity. Letting the cell yield turns that into α = S·Σ c·γ/V. At 300 K, Cv = 2.4383 k per atom and V = 13.747 Å³ per atom, so Cv/V = 2.4488 MPa/K.

| Direction | γ, weighted by heat capacity | Thermal pressure's slope (MPa/K) | α (10⁻⁶/K) |
| --- | --- | --- | --- |
| xx | 0.685 | 1.678 | 3.30 |
| yy | 0.915 | 2.242 | 34.08 |
| zz | 0.947 | 2.320 | 23.73 |
| yz | −0.048 | −0.118 | −33.84 |
| xz | 0.203 | 0.498 | 28.38 |
| xy | −0.155 | −0.378 | −11.34 |

The first three add up to a volume coefficient of 61.1×10⁻⁶/K, and the shears are engineering strains. The tensor's principal values are −4.2, 15.0, 50.3×10⁻⁶/K. Zero-point motion alone swells the static cell by 1.05% in volume. The heat capacity at constant pressure adds T·V·α·C·α, which is 0.0476 k per atom at 300 K.

| T (K) | γ = αBV/Cv | α along a (10⁻⁶/K) | along b | along c | α volume | Volume over the static one (%) | Cp (J/(K mol of atoms)) |
| --- | --- | --- | --- | --- | --- | --- | --- |
| 30 | 2.014 | −4.07 | 6.51 | 4.65 | 13.03 | 1.066 | 1.894 |
| 40 | 1.774 | −4.54 | 9.30 | 6.08 | 18.42 | 1.081 | 3.041 |
| 50 | 1.595 | −4.58 | 11.53 | 7.39 | 23.02 | 1.102 | 4.231 |
| 75 | 1.316 | −3.77 | 15.38 | 10.38 | 32.13 | 1.172 | 7.171 |
| 100 | 1.165 | −2.52 | 17.91 | 12.91 | 39.06 | 1.261 | 9.864 |
| 125 | 1.074 | −1.28 | 19.77 | 14.93 | 44.48 | 1.366 | 12.202 |
| 150 | 1.015 | −0.20 | 21.20 | 16.53 | 48.74 | 1.483 | 14.174 |
| 200 | 0.944 | 1.45 | 23.21 | 18.74 | 54.76 | 1.742 | 17.171 |
| 250 | 0.905 | 2.55 | 24.48 | 20.12 | 58.59 | 2.027 | 19.228 |
| 300 | 0.881 | 3.29 | 25.32 | 21.01 | 61.11 | 2.326 | 20.669 |
| 350 | 0.865 | 3.80 | 25.89 | 21.61 | 62.83 | 2.636 | 21.712 |
| 400 | 0.854 | 4.16 | 26.29 | 22.03 | 64.04 | 2.954 | 22.494 |
| 450 | 0.845 | 4.43 | 26.59 | 22.33 | 64.93 | 3.276 | 23.100 |
| 500 | 0.839 | 4.63 | 26.81 | 22.56 | 65.59 | 3.603 | 23.583 |
| 600 | 0.830 | 4.90 | 27.10 | 22.86 | 66.49 | 4.263 | 24.312 |

Under 30 K the mesh is too coarse for the few modes that count. By 700 K the strain from warming has passed 1.7% in the mean or 3% in one direction, and a theory of first order gives no value.

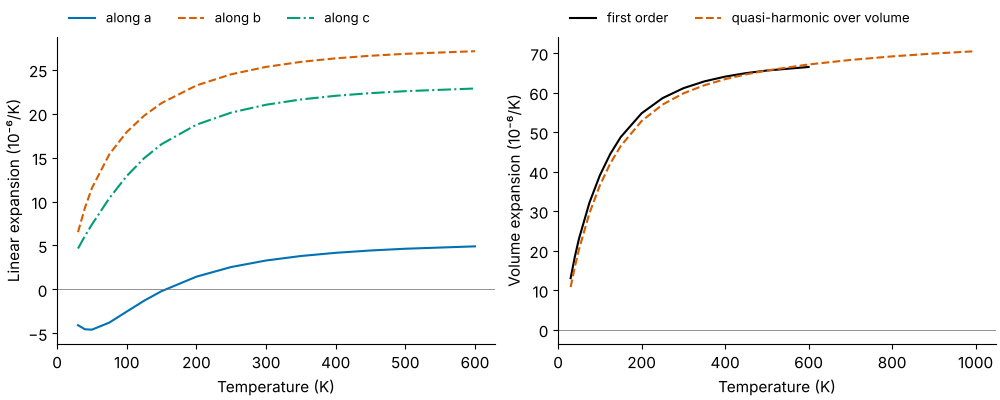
The coefficients of thermal expansion of S41, along the conventional cell's axes to first order (left) and of its volume (right). The first-order curves end before the strain from warming passes 1.7% in the mean or 3% in one direction. The quasi-harmonic curve ends where its least free energy leaves the volumes in the fit, or at 1,000 K.

#### The quasi-harmonic approximation over volume

At each of these volumes the cell's shape and the atoms were relaxed in the static potential, and the phonons were calculated again. Energies are in meV per atom, the static one being measured from the static minimum.

| Change (%) | Volume (Å³/atom) | Static energy | Static pressure (GPa) | Lowest mode (THz) | Mean (THz) | Phonons' free energy at 0 K | 300 K | 600 K | 900 K | In the fit |
| --- | --- | --- | --- | --- | --- | --- | --- | --- | --- | --- |
| −3.5 | 13.266 | 1.85 | 1.250 | 0.25 | 9.572 | 59.38 | 24.52 | −73.95 | −209.90 | yes |
| −2.0 | 13.472 | 0.62 | 0.735 | 0.23 | 9.499 | 58.93 | 23.42 | −75.99 | −212.92 | yes |
| −1.0 | 13.610 | 0.15 | 0.360 | 0.22 | 9.448 | 58.61 | 22.78 | −77.15 | −214.62 | yes |
| 0.0 | 13.747 | 0.00 | 0.000 | 0.23 | 9.399 | 58.31 | 22.16 | −78.28 | −216.28 | yes |
| 1.0 | 13.885 | 0.15 | −0.343 | 0.23 | 9.348 | 57.99 | 21.46 | −79.56 | −218.17 | yes |
| 2.0 | 14.022 | 0.59 | −0.671 | 0.24 | 9.298 | 57.68 | 20.80 | −80.75 | −219.93 | yes |
| 3.5 | 14.228 | 1.75 | −1.128 | 0.24 | 9.229 | 57.25 | 19.94 | −82.32 | −222.23 | yes |
| 5.0 | 14.435 | 3.47 | −1.535 | 0.23 | 9.163 | 56.84 | 19.02 | −84.02 | −224.73 | yes |
| 7.0 | 14.710 | 6.51 | −1.990 | 0.23 | 9.081 | 56.33 | 17.76 | −86.36 | −228.19 | yes |
| 9.5 | 15.053 | 11.26 | −2.422 | 0.23 | 8.997 | 55.81 | 16.47 | −88.76 | −231.74 | yes |

The static energy is fitted by a third-order Birch–Murnaghan curve, which gives the calculated pressures within 0.08 GPa, and the phonons' free energy by a parabola, which misses it at 300 K by at most 0.068 meV per atom. Their sum F is least at the equilibrium volume. There B = V·∂²F/∂V², α = (∂s/∂V)/B with s the entropy, and Cp = Cv + T·V·B·α².

| T (K) | Volume (Å³/atom) | B (GPa) | α volume (10⁻⁶/K) | The same to first order | Cp (J/(K mol of atoms)) |
| --- | --- | --- | --- | --- | --- |
| 0 | 13.8792 | 34.0 | 0.0 | 0.0 | 0.000 |
| 50 | 13.8850 | 33.9 | 20.3 | 23.0 | 4.285 |
| 75 | 13.8939 | 33.8 | 29.5 | 32.1 | 7.229 |
| 100 | 13.9055 | 33.6 | 36.5 | 39.1 | 9.921 |
| 125 | 13.9189 | 33.5 | 42.1 | 44.5 | 12.254 |
| 150 | 13.9346 | 33.3 | 46.5 | 48.7 | 14.218 |
| 200 | 13.9694 | 33.0 | 52.8 | 54.8 | 17.194 |
| 250 | 14.0078 | 32.6 | 56.9 | 58.6 | 19.227 |
| 300 | 14.0489 | 32.3 | 59.8 | 61.1 | 20.643 |
| 350 | 14.0914 | 32.0 | 61.8 | 62.8 | 21.662 |
| 400 | 14.1356 | 31.6 | 63.4 | 64.0 | 22.421 |
| 450 | 14.1812 | 31.3 | 64.6 | 64.9 | 23.004 |
| 500 | 14.2272 | 30.9 | 65.6 | 65.6 | 23.466 |
| 600 | 14.3224 | 30.3 | 67.1 | 66.5 | 24.154 |
| 700 | 14.4193 | 29.6 | 68.3 | none | 24.647 |
| 800 | 14.5190 | 29.0 | 69.2 | none | 25.025 |
| 900 | 14.6204 | 28.4 | 69.9 | none | 25.330 |
| 1000 | 14.7231 | 27.9 | 70.5 | none | 25.586 |

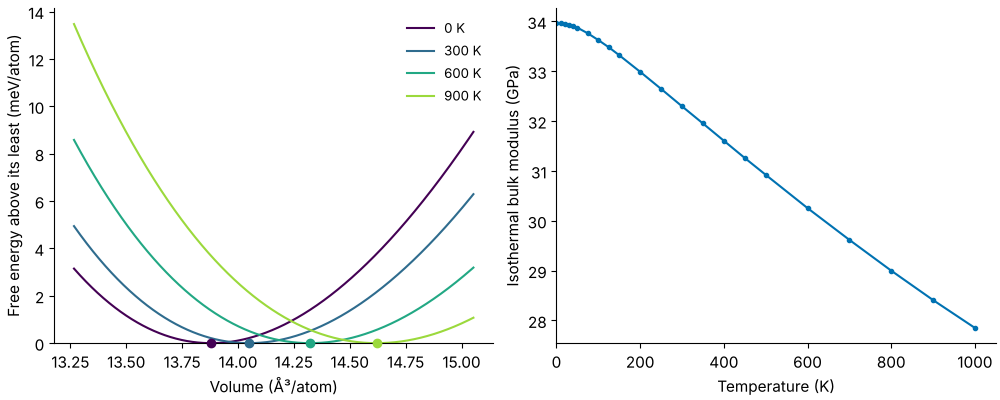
The fitted quasi-harmonic free energy of S41 against volume, each curve measured from its own lowest value, with a dot on each minimum that lies inside the range (left). The bulk modulus is the curvature at the minimum (right).

#### Error bars

The first-order calculation was repeated with a supercell of 1288 atoms, a mesh of 6×6×2 and strains of ±1.0%. Its lowest mode is 0.37 THz. At 300 K the two runs give the following.

| Run | α along a (10⁻⁶/K) | along b | along c | α volume | γ = αBV/Cv | Static B (GPa) | Cp (J/(K mol of atoms)) | Entropy (J/(K mol of atoms)) |
| --- | --- | --- | --- | --- | --- | --- | --- | --- |
| Main | 3.29 | 25.32 | 21.01 | 61.11 | 0.88 | 35.29 | 20.67 | 23.95 |
| Repeated | 10.58 | 26.45 | 18.44 | 63.66 | 0.92 | 35.22 | 20.67 | 23.95 |

The fit over volume was repeated without an outer volume.

| Fit | B (GPa) | α volume (10⁻⁶/K) |
| --- | --- | --- |
| All volumes | 32.30 | 59.80 |
| Without the smallest | 33.02 | 57.82 |
| Without the largest | 32.57 | 59.42 |

| Value | Source | Arithmetic | Change |
| --- | --- | --- | --- |
| Volume expansion, first order (10⁻⁶/K) | supercell, mesh and strain | 63.66 − 61.11 | 2.55 |
| Volume expansion, first order (10⁻⁶/K) | the two theories | 59.80 − 61.11 | −1.31 |
| Volume expansion, quasi-harmonic over volume (10⁻⁶/K) | the two theories | 61.11 − 59.80 | 1.31 |
| Volume expansion, quasi-harmonic over volume (10⁻⁶/K) | the fit's range | 57.82 − 59.80 | −1.98 |
| Grüneisen parameter, αBV/Cv | supercell, mesh and strain | 0.92 − 0.88 | 0.04 |
| Grüneisen parameter, αBV/Cv | the two theories | −1.31 × 0.0144, which is BV/Cv in 10⁶ K | −0.02 |
| Cp (J/(K mol of atoms)) | supercell, mesh and strain | 20.67 − 20.67 | 0.00 |
| Cp (J/(K mol of atoms)) | the expansion's bar | 2 × 2.87/69.53 × 0.40, which is Cp − Cv; 69.53 is the sum of the principal expansions without their signs | 0.03 |
| Vibrational entropy (J/(K mol of atoms)) | supercell, mesh and strain | 23.95 − 23.95 | 0.00 |
| Static bulk modulus (GPa) | supercell, mesh and strain | 35.22 − 35.29 | −0.07 |
| Bulk modulus, quasi-harmonic over volume (GPa) | the fit's range | 33.02 − 32.30 | 0.72 |

A value's bar is the root of the sum of the squares of its changes, and at least one in the last place that is printed.

### The polymorph's values

| At 300 K | Value | Error bar | The bar covers |
| --- | --- | --- | --- |
| Volume expansion, first order (10⁻⁶/K) | 61.1 | ±2.9 | supercell, mesh and strain; the two theories |
| Volume expansion, quasi-harmonic over volume (10⁻⁶/K) | 59.8 | ±2.4 | the two theories; the fit's range |
| Grüneisen parameter, αBV/Cv | 0.88 | ±0.04 | supercell, mesh and strain; the two theories |
| Cp (J/(K mol of atoms)) | 20.67 | ±0.03 | supercell, mesh and strain; the expansion's bar |
| Vibrational entropy (J/(K mol of atoms)) | 23.95 | ±0.01 | supercell, mesh and strain |
| Static bulk modulus (GPa) | 35.3 | ±0.1 | supercell, mesh and strain |
| Bulk modulus, quasi-harmonic over volume (GPa) | 32.3 | ±0.7 | the fit's range |
| Cp (J/(g K)) | 0.768 | ±0.001 | supercell, mesh and strain; the expansion's bar |
| Debye temperature of the hot limit, from the mean square frequency (K) | 727 | not calculated | nothing |

The linear expansion of S41 at 300 K, to first order and in 10⁻⁶/K, is:

| Run | Along a | Along b | Along c | Least principal value | Middle | Greatest |
| --- | --- | --- | --- | --- | --- | --- |
| Main | 3.3 | 25.3 | 21.0 | −4.2 | 15.0 | 50.3 |
| Repeated with other settings | 10.6 | 26.4 | 18.4 | −0.4 | 15.5 | 48.5 |

As a test, six supercells were drawn from the harmonic phonons' own distribution of displacements, with zero-point motion. This is the rms force that the harmonic constants miss in them, as a share of the whole, at the first of 100, 300 and 600 K where it passes 40%. The test's supercell is smaller than the phonons', and has harmonic constants of its own. A large share need not shift an element's mean frequency much.

| T (K) | All atoms of S41 | O | F | Ca | Cr | Ga |
| --- | --- | --- | --- | --- | --- | --- |
| 100 | 68% | 93% | 19% | 21% | 18% | 22% |

No bar covers anharmonicity beyond the quasi-harmonic level or the functional's error. The potential has no spins, so magnetic order, its heat capacity and its coupling to the lattice are left out. In S41 68% of the rms force at 100 K isn't harmonic, so its values at that temperature and above are rough. No separate long-range electric term is added to the phonons, so the splitting of longitudinal from transverse optical modes is missing at Γ and rough near it. Values above room temperature assume that the phase survives.

## Inelastic neutron scattering of polymorph S41

The phonons here are calculated in the learned interatomic potential that was used for the structure search.

A neutron that creates a phonon loses that phonon's energy, so the scattering at each momentum transfer Q maps the spectrum. For one mode of angular frequency ω and eigenvector e, the strength is |Σ b·exp(−Q·U·Q/2)·(Q·e)/√m|²·(n + 1)·ħ/(2ω). Σ runs over the primitive cell's N atoms, b is the natural element's coherent scattering length in pymatgen's table, U the atom's mean square displacement, m its mass and n the mode's occupation. The dynamical matrix is taken at Q with the atoms' positions in its phases, so e already holds the phase factor through which the atoms interfere. S(Q, E) is the sum of the strengths in an energy bin, averaged over the directions of Q, and divided by N and by the bin's width. Modes under 0.1 THz are left out.

### Polymorph S41

The phonons are the learned potential's, from a supercell of 3136 atoms. In each of 40 shells of Q, 0.25 1/Å thick, 100 vectors were drawn at random. The table gives S(Q, E) in thousandths of fm² per meV and atom, averaged over ranges of Q in 1/Å. Empty rows are skipped. Below the optical modes the scattering comes from few of the vectors, and is the least sure. Warming fills the low modes, but its thermal factor also weakens every one-phonon line, so the warm spectrum can lie under the cold one at high energies.

| Energy (meV) | 20 K, Q 0 to 2 | 20 K, Q 2 to 4 | 20 K, Q 4 to 6 | 20 K, Q 6 to 8 | 20 K, Q 8 to 10 | 300 K, Q 2 to 10 |
| --- | --- | --- | --- | --- | --- | --- |
| 0.0 to 2.6 | 0.8 | 7.3 | 25.3 | 34.8 | 57.3 | 170.1 |
| 2.6 to 5.2 | 8.8 | 48.8 | 133.2 | 198.3 | 204.9 | 270.9 |
| 5.2 to 7.8 | 6.2 | 48.8 | 126.8 | 204.6 | 241.9 | 259.8 |
| 7.8 to 10.4 | 6.1 | 45.8 | 102.8 | 170.5 | 224.3 | 188.4 |
| 10.4 to 13.1 | 3.7 | 41.5 | 106.7 | 164.0 | 218.7 | 160.5 |
| 13.1 to 15.7 | 3.2 | 39.4 | 99.4 | 154.5 | 205.3 | 130.2 |
| 15.7 to 18.3 | 1.7 | 22.7 | 55.4 | 96.1 | 135.3 | 86.2 |
| 18.3 to 20.9 | 2.1 | 25.3 | 62.9 | 109.9 | 152.0 | 89.0 |
| 20.9 to 23.5 | 2.1 | 22.2 | 55.1 | 99.5 | 137.0 | 74.2 |
| 23.5 to 26.1 | 1.9 | 19.1 | 45.8 | 82.7 | 114.1 | 58.0 |
| 26.1 to 28.7 | 1.7 | 15.0 | 36.7 | 68.4 | 96.3 | 46.0 |
| 28.7 to 31.3 | 1.5 | 12.5 | 30.7 | 56.1 | 78.4 | 35.8 |
| 31.3 to 33.9 | 1.9 | 13.5 | 33.6 | 60.8 | 86.6 | 37.0 |
| 33.9 to 36.5 | 1.6 | 9.9 | 26.5 | 46.8 | 66.2 | 28.2 |
| 36.5 to 39.2 | 1.7 | 10.0 | 25.5 | 44.8 | 64.0 | 26.0 |
| 39.2 to 41.8 | 2.4 | 11.9 | 31.4 | 57.5 | 81.4 | 32.2 |
| 41.8 to 44.4 | 2.2 | 10.1 | 26.7 | 48.4 | 69.0 | 27.1 |
| 44.4 to 47.0 | 1.7 | 7.9 | 21.3 | 37.9 | 54.4 | 20.8 |
| 47.0 to 49.6 | 1.8 | 8.2 | 22.4 | 40.1 | 57.1 | 22.0 |
| 49.6 to 52.2 | 0.6 | 3.3 | 8.5 | 15.3 | 22.0 | 8.7 |
| 52.2 to 54.8 | 0.5 | 3.7 | 9.5 | 16.7 | 26.2 | 9.9 |
| 54.8 to 57.4 | 0.5 | 3.7 | 9.5 | 16.3 | 24.6 | 9.6 |
| 57.4 to 60.0 | 0.6 | 3.8 | 10.2 | 17.4 | 27.4 | 10.1 |
| 60.0 to 62.6 | 0.6 | 3.2 | 8.7 | 14.6 | 22.5 | 8.3 |
| 62.6 to 65.3 | 0.7 | 3.3 | 8.7 | 14.8 | 23.4 | 8.3 |
| 65.3 to 67.9 | 0.3 | 1.5 | 4.4 | 6.8 | 11.3 | 4.0 |
| 67.9 to 70.5 | 0.2 | 1.0 | 2.7 | 4.5 | 7.9 | 2.5 |
| 70.5 to 73.1 | 0.9 | 4.0 | 10.3 | 17.9 | 29.3 | 9.5 |
| 73.1 to 75.7 | 0.6 | 2.5 | 6.3 | 11.0 | 17.9 | 6.0 |
| 75.7 to 78.3 | 0.6 | 2.0 | 5.2 | 9.2 | 14.5 | 4.9 |
| 78.3 to 80.9 | 0.5 | 1.8 | 4.7 | 8.6 | 13.8 | 4.5 |
| 80.9 to 83.5 | 0.2 | 0.9 | 2.3 | 4.2 | 7.0 | 2.2 |
| 83.5 to 86.1 | 0.2 | 0.9 | 2.1 | 3.7 | 5.6 | 1.5 |
| 86.1 to 88.7 | 0.1 | 0.3 | 0.8 | 1.3 | 2.3 | 0.6 |
| 125.3 to 127.9 | 0.1 | 0.7 | 1.3 | 2.5 | 3.5 | 1.1 |
| 133.1 to 135.7 | 0.1 | 0.6 | 1.2 | 2.6 | 2.9 | 0.7 |
| 195.8 to 198.4 | 0.1 | 1.3 | 1.7 | 2.0 | 3.0 | 0.2 |

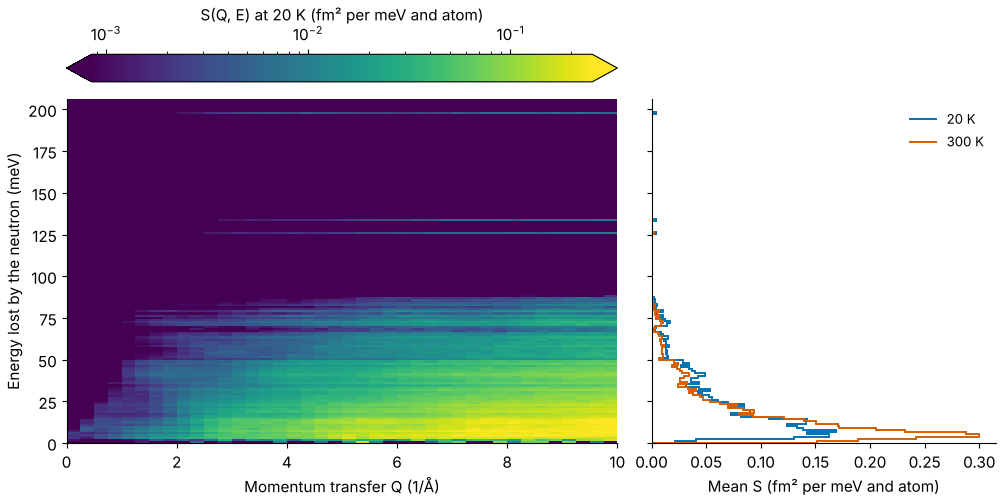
The coherent one-phonon scattering by a powder of S41 at 20 K (left, on a logarithmic scale), and its mean over Q from 2 to 10 1/Å at two temperatures (right). The speckle comes from sampling 100 vectors in each shell of Q.

These are the peaks of the mean spectrum at 20 K. A peak is a bin, 1.31 meV wide, that stands over three combined standard errors above the dip between it and any higher one. The search starts after the first bin that lies wholly above 0.1 THz, and at most the ten highest are listed.

| Energy (meV) | THz | S (fm² per meV and atom) | Standard error of S over ten batches of directions |
| --- | --- | --- | --- |
| 4.6 | 1.10 | 0.1625 | ±0.0033 |
| 7.2 | 1.74 | 0.1688 | ±0.0019 |
| 13.7 | 3.31 | 0.1419 | ±0.0011 |
| 18.9 | 4.58 | 0.0904 | ±0.0009 |
| 22.8 | 5.52 | 0.0844 | ±0.0011 |
| 32.0 | 7.73 | 0.0537 | ±0.0007 |
| 35.9 | 8.68 | 0.0431 | ±0.0005 |
| 41.1 | 9.94 | 0.0490 | ±0.0004 |
| 47.6 | 11.52 | 0.0347 | ±0.0003 |
| 72.4 | 17.51 | 0.0166 | ±0.0003 |

### Limits

As a test, six supercells were drawn from the harmonic phonons' own distribution of displacements, with zero-point motion. This is the rms force that the harmonic constants miss in them, as a share of the whole, at the first of 100, 300 and 600 K where it passes 40%. The test's supercell is smaller than the phonons', and has harmonic constants of its own. A large share need not shift an element's mean frequency much.

| T (K) | All atoms of S41 | O | F | Ca | Cr | Ga |
| --- | --- | --- | --- | --- | --- | --- |
| 100 | 68% | 93% | 19% | 21% | 18% | 22% |

The bars cover the sampling alone. Incoherent scattering, absorption, scattering by several phonons and the modes' widths are left out, as is which Q and E an instrument can reach. In S41 68% of the rms force at 100 K isn't harmonic, so its values at that temperature and above are rough. No separate long-range electric term is added to the phonons, so the splitting of longitudinal from transverse optical modes is missing at Γ and rough near it. The potential has no spins, and magnetic scattering is left out.

## Powder patterns and thermal motion of polymorph S41

DFT here is VASP in r²SCAN+rVV10.

The phonons here are calculated in the learned interatomic potential that was used for the structure search.

A powder pattern is how a laboratory would recognise the phase. The lines' places follow from the cell by Bragg's law, λ = 2d sin θ, and their strengths from the structure factor F = Σ f·exp(−2π² g·U·g)·exp(2πi g·r), summed over the atoms. Here g is the reciprocal vector of length 1/d, r an atom's place, U its tensor of mean square displacements, and f its scattering strength. For X-rays f starts at the atomic number and falls with sin θ/λ, and for neutrons it's a fixed length, which doesn't grow with the atomic number. Both come from standard tables for neutral, natural atoms. The wavelength is set to λ = 1.5406 Å (copper Kα₁) throughout.

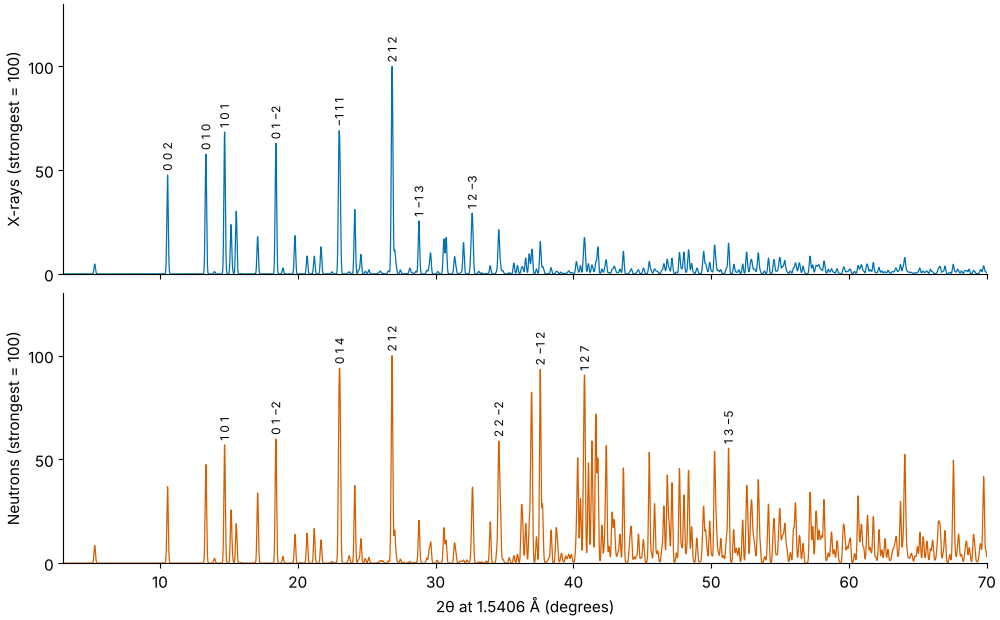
The calculated powder pattern of S41, for X-rays (top) and neutrons (bottom). Lines are given a full width of 0.12°, and some strong peaks are labelled, in the conventional cell of S41, by the reflection that adds the most at their top.

### Polymorph S41

DFT's static cell, in P1, has a = 6.879, b = 7.253 and c = 16.998 Å, with α = 77.8°, β = 83.3° and γ = 66.6°. The thermal strain comes from the learned potential's phonons in twelve strained cells. To first order it is the elastic compliance times Σ E·γ/V, where E is a mode's energy with its zero-point part, γ its Grüneisen tensor and V the volume. At 300 K that gives 0.25%, 0.92% and 0.80% along a, b and c. The cell then has a = 6.896, b = 7.319 and c = 17.133 Å, with α = 78.2°, β = 82.9° and γ = 67.0°, which is 2.3% larger in volume. The fractional coordinates are left as DFT's.

#### Thermal motion

An atom of mass m has U = Σ E·e·e*/(m·ω²), averaged over the mesh's wave vectors and summed over the branches, where E is a mode's energy with its zero-point part and e the atom's part of its eigenvector. These come from the learned potential's harmonic phonons, on a mesh of 10×8×4. A finite mesh misses a little of the longest waves' motion. At 300 K the distinct sites have the following, in Å², with B = 8π²U for the mean.

| Element and Wyckoff letter | x | y | z | Least U | Middle | Greatest | Mean U | B |
| --- | --- | --- | --- | --- | --- | --- | --- | --- |
| O a | 0.0028 | 0.8016 | 0.6915 | 0.0627 | 0.1200 | 0.1615 | 0.1147 | 9.06 |
| O a | 0.9065 | 0.7244 | 0.7424 | 0.0728 | 0.0855 | 0.4209 | 0.1930 | 15.24 |
| O a | 0.6198 | 0.4310 | 0.8653 | 0.0173 | 0.0202 | 0.0669 | 0.0348 | 2.75 |
| O a | 0.5286 | 0.7725 | 0.1622 | 0.0375 | 0.0611 | 0.1544 | 0.0843 | 6.66 |
| O a | 0.4114 | 0.7238 | 0.2130 | 0.0399 | 0.0598 | 0.1770 | 0.0922 | 7.28 |
| O a | 0.8376 | 0.4644 | 0.2690 | 0.0122 | 0.0187 | 0.0273 | 0.0194 | 1.53 |
| F a | 0.9121 | 0.9636 | 0.9531 | 0.0091 | 0.0162 | 0.0205 | 0.0153 | 1.21 |
| F a | 0.1996 | 0.0334 | 0.5761 | 0.0083 | 0.0131 | 0.0180 | 0.0131 | 1.04 |
| F a | 0.5666 | 0.1000 | 0.8478 | 0.0119 | 0.0146 | 0.0423 | 0.0229 | 1.81 |
| F a | 0.9422 | 0.5337 | 0.5447 | 0.0090 | 0.0149 | 0.0259 | 0.0166 | 1.31 |
| F a | 0.6004 | 0.1715 | 0.6659 | 0.0088 | 0.0190 | 0.0200 | 0.0160 | 1.26 |
| F a | 0.3407 | 0.4215 | 0.7729 | 0.0137 | 0.0206 | 0.0270 | 0.0204 | 1.61 |
| F a | 0.1698 | 0.2812 | 0.6701 | 0.0097 | 0.0103 | 0.0153 | 0.0117 | 0.93 |
| F a | 0.8170 | 0.2141 | 0.5002 | 0.0088 | 0.0126 | 0.0181 | 0.0132 | 1.04 |
| F a | 0.6561 | 0.4930 | 0.7067 | 0.0152 | 0.0172 | 0.0343 | 0.0222 | 1.75 |
| F a | 0.4010 | 0.2769 | 0.5251 | 0.0098 | 0.0142 | 0.0204 | 0.0148 | 1.17 |
| F a | 0.8691 | 0.8731 | 0.4330 | 0.0075 | 0.0120 | 0.0193 | 0.0129 | 1.02 |
| F a | 0.1272 | 0.9269 | 0.0792 | 0.0094 | 0.0129 | 0.0210 | 0.0144 | 1.14 |
| F a | 0.5561 | 0.5631 | 0.5487 | 0.0091 | 0.0098 | 0.0189 | 0.0126 | 0.99 |
| F a | 0.4038 | 0.9156 | 0.7200 | 0.0110 | 0.0130 | 0.0235 | 0.0158 | 1.25 |
| F a | 0.7715 | 0.6591 | 0.9425 | 0.0087 | 0.0145 | 0.0231 | 0.0155 | 1.22 |
| F a | 0.1848 | 0.6079 | 0.9172 | 0.0093 | 0.0115 | 0.0200 | 0.0136 | 1.08 |
| F a | 0.0364 | 0.3262 | 0.8873 | 0.0086 | 0.0173 | 0.0238 | 0.0166 | 1.31 |
| F a | 0.8865 | 0.1603 | 0.7741 | 0.0103 | 0.0213 | 0.0270 | 0.0195 | 1.54 |
| F a | 0.6427 | 0.8805 | 0.5804 | 0.0097 | 0.0149 | 0.0217 | 0.0154 | 1.22 |
| F a | 0.6717 | 0.0622 | 0.0866 | 0.0085 | 0.0125 | 0.0202 | 0.0138 | 1.09 |
| F a | 0.0152 | 0.0754 | 0.3213 | 0.0096 | 0.0122 | 0.0241 | 0.0153 | 1.21 |
| F a | 0.3207 | 0.9166 | 0.9251 | 0.0085 | 0.0123 | 0.0178 | 0.0129 | 1.01 |
| F a | 0.0730 | 0.2220 | 0.1711 | 0.0081 | 0.0114 | 0.0186 | 0.0127 | 1.00 |
| F a | 0.5721 | 0.3161 | 0.3698 | 0.0092 | 0.0194 | 0.0216 | 0.0167 | 1.32 |
| F a | 0.6661 | 0.2781 | 0.1898 | 0.0095 | 0.0111 | 0.0182 | 0.0129 | 1.02 |
| F a | 0.2972 | 0.2368 | 0.0119 | 0.0087 | 0.0131 | 0.0205 | 0.0141 | 1.11 |
| F a | 0.1897 | 0.4816 | 0.2254 | 0.0109 | 0.0142 | 0.0266 | 0.0172 | 1.36 |
| F a | 0.8658 | 0.3098 | 0.0416 | 0.0102 | 0.0128 | 0.0204 | 0.0145 | 1.14 |
| F a | 0.4141 | 0.5960 | 0.0427 | 0.0095 | 0.0166 | 0.0238 | 0.0166 | 1.31 |
| F a | 0.4790 | 0.9402 | 0.4365 | 0.0081 | 0.0121 | 0.0182 | 0.0128 | 1.01 |
| F a | 0.0365 | 0.5921 | 0.0584 | 0.0093 | 0.0105 | 0.0186 | 0.0128 | 1.01 |
| F a | 0.9037 | 0.9005 | 0.2194 | 0.0113 | 0.0146 | 0.0219 | 0.0159 | 1.26 |
| F a | 0.3029 | 0.6560 | 0.4303 | 0.0090 | 0.0153 | 0.0251 | 0.0165 | 1.30 |
| F a | 0.7197 | 0.5886 | 0.4097 | 0.0090 | 0.0116 | 0.0185 | 0.0130 | 1.03 |
| F a | 0.1405 | 0.2969 | 0.3732 | 0.0097 | 0.0186 | 0.0236 | 0.0173 | 1.36 |
| F a | 0.3738 | 0.1096 | 0.2572 | 0.0090 | 0.0173 | 0.0182 | 0.0148 | 1.17 |
| Ca a | 0.8762 | 0.2735 | 0.6208 | 0.0089 | 0.0107 | 0.0147 | 0.0114 | 0.90 |
| Ca a | 0.5925 | 0.9467 | 0.9838 | 0.0078 | 0.0102 | 0.0190 | 0.0123 | 0.97 |
| Ca a | 0.2310 | 0.1356 | 0.8022 | 0.0078 | 0.0110 | 0.0185 | 0.0124 | 0.98 |
| Ca a | 0.3740 | 0.3244 | 0.1248 | 0.0097 | 0.0106 | 0.0158 | 0.0120 | 0.95 |
| Ca a | 0.1338 | 0.9765 | 0.4538 | 0.0072 | 0.0099 | 0.0131 | 0.0101 | 0.79 |
| Ca a | 0.6734 | 0.0403 | 0.3184 | 0.0080 | 0.0102 | 0.0147 | 0.0110 | 0.87 |
| Cr a | 0.0266 | 0.4484 | 0.9730 | 0.0074 | 0.0076 | 0.0102 | 0.0084 | 0.66 |
| Cr a | 0.6120 | 0.3325 | 0.7956 | 0.0087 | 0.0173 | 0.0258 | 0.0172 | 1.36 |
| Cr a | 0.5509 | 0.4314 | 0.4596 | 0.0077 | 0.0079 | 0.0097 | 0.0084 | 0.66 |
| Cr a | 0.0659 | 0.3060 | 0.2752 | 0.0084 | 0.0094 | 0.0138 | 0.0105 | 0.83 |
| Ga a | 0.4123 | 0.0881 | 0.6225 | 0.0073 | 0.0081 | 0.0114 | 0.0089 | 0.71 |
| Ga a | 0.1677 | 0.7784 | 0.9925 | 0.0073 | 0.0096 | 0.0106 | 0.0092 | 0.72 |
| Ga a | 0.8928 | 0.1018 | 0.1326 | 0.0078 | 0.0080 | 0.0113 | 0.0090 | 0.71 |
| Ga a | 0.7113 | 0.7338 | 0.4948 | 0.0076 | 0.0085 | 0.0102 | 0.0088 | 0.69 |

| T (K) | Mean U of O | Mean U of F | Mean U of Ca | Mean U of Cr | Mean U of Ga |
| --- | --- | --- | --- | --- | --- |
| 0 | 0.0113 | 0.0041 | 0.0026 | 0.0019 | 0.0016 |
| 100 | 0.0317 | 0.0065 | 0.0046 | 0.0042 | 0.0034 |
| 200 | 0.0604 | 0.0107 | 0.0080 | 0.0076 | 0.0061 |
| 300 | 0.0898 | 0.0153 | 0.0115 | 0.0111 | 0.0090 |
| 400 | 0.1192 | 0.0201 | 0.0152 | 0.0147 | 0.0119 |
| 600 | 0.1784 | 0.0297 | 0.0226 | 0.0219 | 0.0177 |
| 900 | 0.2672 | 0.0442 | 0.0338 | 0.0328 | 0.0264 |

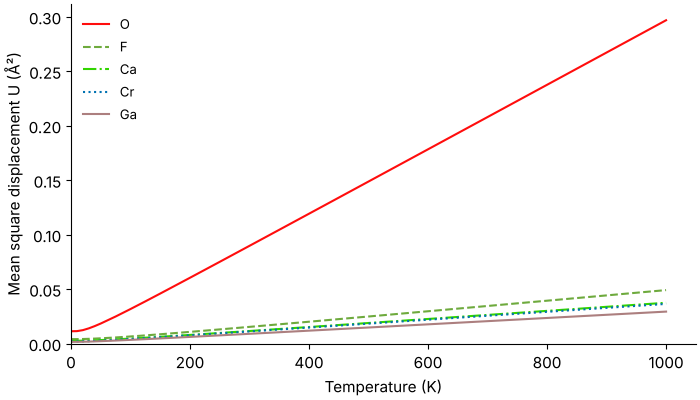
The harmonic mean square displacement along one direction in S41, averaged over directions and over each element's atoms. What remains at 0 K is zero-point motion.

#### The strongest X-ray line, worked through

For 1 0 1, d = 6.0234 Å, so 2θ = 14.69° and sin θ/λ = 0.0830 per Å. Each element's sum is over its atoms in the calculated cell of 56, and holds their phases and thermal factors.

| Element | f (electrons) | Sum, real part | Imaginary part |
| --- | --- | --- | --- |
| O | 7.47 | −2.128 | −2.530 |
| F | 8.51 | 3.622 | 4.888 |
| Ca | 17.94 | −1.755 | −0.800 |
| Cr | 22.37 | 0.621 | 1.443 |
| Ga | 29.31 | 2.758 | 2.174 |

Adding f times each sum gives |F| = 130.4 electrons. The line's strength is |F|² times the number of equivalent reflections, 2, times the Lorentz and polarisation factor (1 + cos²2θ)/(sin²θ·cos θ) = 119.3. Neutrons have the same form without the factor 1 + cos²2θ.

#### Lines

From 2θ = 3.1° to 70°, 461 distinct reflections reach 1% of the strongest for X-rays or for neutrons. These are the 150 strongest. Reflections that overlap are listed apart.

| h k l | d (Å) | 2θ (°) | Equivalents | X-ray F (electrons) | X-ray strength (strongest = 100) | Neutron F (fm) | Neutron strength (strongest = 100) |
| --- | --- | --- | --- | --- | --- | --- | --- |
| 0 0 1 | 16.7511 | 5.27 | 2 | 12.3 | 7.0 | 5.2 | 9.3 |
| 0 0 2 | 8.3756 | 10.55 | 2 | 77.8 | 69.7 | 21.8 | 40.1 |
| 0 1 0 | 6.6352 | 13.33 | 2 | 108.5 | 84.4 | 31.2 | 51.8 |
| 1 0 1 | 6.0234 | 14.69 | 2 | 130.4 | 100.0 | 37.6 | 62.1 |
| 1 1 1 | 5.8465 | 15.14 | 2 | 49.1 | 13.4 | 12.9 | 6.9 |
| 1 0 −1 | 5.8368 | 15.17 | 2 | 61.5 | 20.8 | 21.8 | 19.6 |
| 0 1 2 | 5.6981 | 15.54 | 2 | 91.7 | 44.1 | 22.9 | 20.7 |
| 1 1 −1 | 5.1837 | 17.09 | 2 | 78.0 | 26.2 | 33.5 | 36.7 |
| 0 1 −2 | 4.8146 | 18.41 | 2 | 157.6 | 92.1 | 48.1 | 65.3 |
| 1 1 3 | 4.4809 | 19.80 | 2 | 91.9 | 27.0 | 24.8 | 15.1 |
| 1 0 3 | 4.2921 | 20.68 | 2 | 65.7 | 12.6 | 26.4 | 15.7 |
| 0 0 4 | 4.1878 | 21.20 | 2 | 67.3 | 12.6 | 29.1 | 18.2 |
| 1 0 −3 | 4.0943 | 21.69 | 2 | 85.0 | 19.1 | 24.4 | 12.2 |
| −1 1 1 | 3.8657 | 22.99 | 2 | 183.8 | 79.1 | 60.6 | 67.4 |
| 0 1 4 | 3.8520 | 23.07 | 2 | 159.0 | 58.7 | 64.1 | 74.7 |
| 1 1 −3 | 3.6839 | 24.14 | 2 | 146.4 | 45.3 | 49.4 | 40.7 |
| 1 2 1 | 3.6184 | 24.58 | 2 | 82.1 | 13.7 | 28.2 | 12.8 |
| 1 2 −1 | 3.3240 | 26.80 | 2 | 117.6 | 23.4 | 43.3 | 25.6 |
| 1 2 3 | 3.3194 | 26.84 | 2 | 165.7 | 46.4 | 54.6 | 40.6 |
| 2 1 2 | 3.3164 | 26.86 | 2 | 203.5 | 69.9 | 60.2 | 49.3 |
| −1 1 3 | 3.3141 | 26.88 | 2 | 114.1 | 21.9 | 21.3 | 6.2 |
| 0 1 −4 | 3.2956 | 27.03 | 2 | 97.4 | 15.8 | 35.3 | 16.7 |
| 1 −1 3 | 3.0981 | 28.79 | 2 | 154.6 | 34.8 | 38.8 | 18.0 |
| 2 0 2 | 3.0117 | 29.64 | 2 | 101.2 | 14.0 | 20.8 | 4.9 |
| 2 0 −2 | 2.9184 | 30.61 | 2 | 114.0 | 16.6 | 30.6 | 10.0 |
| 0 2 −2 | 2.9179 | 30.61 | 2 | 67.4 | 5.8 | 26.4 | 7.4 |
| 1 0 −5 | 2.9054 | 30.75 | 2 | 79.9 | 8.1 | 27.1 | 7.7 |
| 2 2 0 | 2.9027 | 30.78 | 2 | 120.6 | 18.4 | 20.9 | 4.6 |
| 0 2 4 | 2.8491 | 31.37 | 2 | 96.6 | 11.3 | 31.1 | 9.8 |
| 0 0 6 | 2.7919 | 32.03 | 2 | 138.0 | 22.0 | 12.9 | 1.6 |
| 0 1 6 | 2.7472 | 32.57 | 2 | 103.0 | 11.8 | 15.6 | 2.3 |
| 1 2 −3 | 2.7405 | 32.65 | 2 | 166.1 | 30.7 | 50.1 | 23.6 |
| 1 2 5 | 2.7354 | 32.71 | 2 | 121.0 | 16.2 | 50.7 | 24.1 |
| 2 2 4 | 2.6365 | 33.98 | 2 | 52.5 | 2.8 | 41.0 | 14.7 |
| 2 2 −2 | 2.5918 | 34.58 | 2 | 172.0 | 29.0 | 80.4 | 54.7 |
| 2 0 4 | 2.5869 | 34.65 | 2 | 56.8 | 3.1 | 36.3 | 11.1 |
| −1 2 1 | 2.5828 | 34.70 | 2 | 78.0 | 5.9 | 54.6 | 25.0 |
| 2 1 −4 | 2.4774 | 36.23 | 2 | 49.1 | 2.1 | 53.5 | 22.2 |
| 2 0 −4 | 2.4712 | 36.33 | 2 | 67.5 | 4.0 | 47.4 | 17.4 |
| 1 −1 5 | 2.4575 | 36.54 | 2 | 99.7 | 8.6 | 37.1 | 10.6 |
| 1 2 6 | 2.4560 | 36.56 | 2 | 53.5 | 2.5 | 36.9 | 10.4 |
| −1 2 3 | 2.4407 | 36.79 | 2 | 120.5 | 12.4 | 50.0 | 18.8 |
| 1 3 1 | 2.4331 | 36.91 | 2 | 57.9 | 2.8 | 73.1 | 40.1 |
| 0 1 −6 | 2.4288 | 36.98 | 2 | 94.9 | 7.6 | 87.6 | 57.3 |
| −2 1 2 | 2.4266 | 37.02 | 2 | 107.7 | 9.8 | 46.6 | 16.2 |
| 0 2 −4 | 2.4073 | 37.32 | 2 | 65.4 | 3.6 | 43.4 | 13.8 |
| 2 −1 2 | 2.3904 | 37.60 | 2 | 164.4 | 22.1 | 117.4 | 100.0 |
| 1 1 7 | 2.3807 | 37.76 | 2 | 66.6 | 3.6 | 63.1 | 28.7 |
| 0 2 6 | 2.3432 | 38.38 | 2 | 73.5 | 4.2 | 48.1 | 16.2 |
| 2 1 6 | 2.3221 | 38.75 | 2 | 42.7 | 1.4 | 49.3 | 16.7 |
| −2 1 3 | 2.3165 | 38.84 | 2 | 43.7 | 1.5 | 37.5 | 9.6 |
| 2 2 6 | 2.2404 | 40.22 | 2 | 103.1 | 7.5 | 21.9 | 3.1 |
| 1 −2 3 | 2.2388 | 40.25 | 2 | 22.3 | 0.3 | 40.3 | 10.4 |
| 0 3 2 | 2.2351 | 40.32 | 2 | 55.4 | 2.1 | 87.9 | 49.4 |
| 3 2 1 | 2.2250 | 40.51 | 2 | 91.4 | 5.8 | 66.8 | 28.3 |
| 1 2 −5 | 2.2124 | 40.75 | 2 | 133.3 | 12.1 | 82.4 | 42.6 |
| 1 2 7 | 2.2084 | 40.83 | 2 | 167.1 | 19.0 | 111.9 | 78.3 |
| 2 2 −4 | 2.1950 | 41.09 | 2 | 93.3 | 5.8 | 71.0 | 31.2 |
| 3 1 3 | 2.1942 | 41.11 | 2 | 35.3 | 0.8 | 57.9 | 20.7 |
| −2 1 4 | 2.1822 | 41.34 | 2 | 81.4 | 4.4 | 98.3 | 59.1 |
| 3 2 3 | 2.1678 | 41.63 | 2 | 112.9 | 8.3 | 112.4 | 76.3 |
| 1 3 5 | 2.1624 | 41.74 | 2 | 85.5 | 4.7 | 48.6 | 14.2 |
| −1 2 5 | 2.1600 | 41.79 | 2 | 156.1 | 15.7 | 85.8 | 44.2 |
| 2 0 6 | 2.1461 | 42.07 | 2 | 65.2 | 2.7 | 56.6 | 19.0 |
| 3 2 −1 | 2.1335 | 42.33 | 2 | 85.4 | 4.6 | 50.5 | 15.0 |
| 2 −1 4 | 2.1303 | 42.40 | 2 | 109.2 | 7.4 | 96.5 | 54.5 |
| 0 2 7 | 2.1210 | 42.59 | 2 | 40.0 | 1.0 | 38.8 | 8.8 |
| 0 3 4 | 2.1109 | 42.81 | 2 | 51.5 | 1.6 | 55.7 | 17.9 |
| 1 1 8 | 2.1039 | 42.95 | 2 | 68.3 | 2.8 | 41.2 | 9.7 |
| 0 1 8 | 2.1030 | 42.97 | 2 | 59.0 | 2.1 | 45.1 | 11.6 |
| 3 0 −1 | 2.0838 | 43.39 | 2 | 67.7 | 2.7 | 43.3 | 10.5 |
| 2 3 −2 | 2.0729 | 43.63 | 2 | 152.9 | 13.7 | 90.6 | 45.7 |
| 2 0 −6 | 2.0472 | 44.21 | 2 | 75.2 | 3.2 | 50.7 | 14.0 |
| 2 1 −6 | 2.0246 | 44.73 | 2 | 64.3 | 2.3 | 52.7 | 14.8 |
| 2 2 −5 | 2.0097 | 45.07 | 2 | 72.6 | 2.9 | 41.7 | 9.1 |
| 3 2 5 | 1.9916 | 45.51 | 2 | 125.3 | 8.4 | 105.5 | 57.5 |
| 0 2 −6 | 1.9758 | 45.89 | 2 | 77.3 | 3.1 | 75.3 | 28.9 |
| 3 3 3 | 1.9488 | 46.56 | 2 | 114.3 | 6.6 | 76.2 | 28.9 |
| 3 2 −3 | 1.9392 | 46.81 | 2 | 142.2 | 10.1 | 94.9 | 44.4 |
| 3 3 0 | 1.9351 | 46.91 | 2 | 67.1 | 2.2 | 46.3 | 10.5 |
| −2 2 2 | 1.9329 | 46.97 | 2 | 65.8 | 2.1 | 46.7 | 10.7 |
| 0 2 8 | 1.9260 | 47.15 | 2 | 142.8 | 10.0 | 90.5 | 39.9 |
| 0 1 −8 | 1.9053 | 47.69 | 2 | 90.4 | 3.9 | 86.9 | 36.0 |
| 2 1 8 | 1.9052 | 47.70 | 2 | 146.9 | 10.3 | 50.9 | 12.4 |
| 0 3 6 | 1.8994 | 47.85 | 2 | 79.5 | 3.0 | 40.3 | 7.7 |
| 1 3 7 | 1.8929 | 48.03 | 2 | 171.9 | 13.9 | 85.6 | 34.6 |
| 1 1 9 | 1.8814 | 48.34 | 2 | 58.5 | 1.6 | 44.9 | 9.4 |
| 3 3 −1 | 1.8813 | 48.34 | 2 | 136.3 | 8.6 | 58.2 | 15.8 |
| 2 2 8 | 1.8795 | 48.39 | 2 | 128.3 | 7.6 | 63.3 | 18.7 |
| 2 −2 2 | 1.8726 | 48.58 | 2 | 126.1 | 7.3 | 64.2 | 19.1 |
| −1 2 7 | 1.8591 | 48.95 | 2 | 83.6 | 3.2 | 51.5 | 12.1 |
| 2 2 −6 | 1.8419 | 49.44 | 2 | 110.2 | 5.4 | 54.1 | 13.2 |
| 1 −3 1 | 1.8410 | 49.47 | 2 | 138.0 | 8.4 | 53.1 | 12.6 |
| 3 3 5 | 1.8367 | 49.59 | 2 | 120.7 | 6.4 | 59.3 | 15.7 |
| 3 0 5 | 1.8266 | 49.88 | 2 | 121.0 | 6.3 | 61.9 | 16.9 |
| −3 1 1 | 1.8145 | 50.24 | 2 | 203.9 | 17.7 | 110.1 | 53.0 |
| 1 4 3 | 1.7991 | 50.70 | 2 | 42.0 | 0.7 | 41.8 | 7.5 |
| 2 0 8 | 1.7865 | 51.09 | 2 | 89.8 | 3.3 | 46.9 | 9.4 |
| 1 3 −5 | 1.7807 | 51.26 | 2 | 223.5 | 20.3 | 114.2 | 55.2 |
| 2 4 0 | 1.7691 | 51.62 | 2 | 79.0 | 2.5 | 58.7 | 14.4 |
| 3 1 7 | 1.7483 | 52.29 | 2 | 132.7 | 6.8 | 73.0 | 21.8 |
| −1 3 5 | 1.7397 | 52.56 | 2 | 194.5 | 14.5 | 92.4 | 34.6 |
| −3 1 3 | 1.7370 | 52.65 | 2 | 96.0 | 3.5 | 70.5 | 20.1 |
| 3 −1 3 | 1.7307 | 52.86 | 2 | 125.7 | 6.0 | 63.9 | 16.4 |
| 3 3 −3 | 1.7279 | 52.95 | 2 | 129.9 | 6.4 | 72.3 | 21.0 |
| 1 −3 3 | 1.7143 | 53.40 | 2 | 120.1 | 5.3 | 70.3 | 19.5 |
| 3 2 −5 | 1.7133 | 53.43 | 2 | 139.6 | 7.2 | 72.8 | 20.9 |
| 2 0 −8 | 1.7100 | 53.55 | 2 | 72.2 | 1.9 | 49.6 | 9.7 |
| 4 1 0 | 1.6921 | 54.16 | 2 | 165.6 | 9.8 | 82.7 | 26.4 |
| 2 1 −8 | 1.6819 | 54.51 | 2 | 99.8 | 3.5 | 52.5 | 10.5 |
| 1 1 −9 | 1.6804 | 54.57 | 2 | 140.7 | 7.0 | 56.6 | 12.2 |
| 0 3 8 | 1.6702 | 54.93 | 2 | 91.3 | 2.9 | 51.6 | 10.1 |
| 3 4 3 | 1.6684 | 54.99 | 2 | 141.1 | 6.9 | 64.3 | 15.6 |
| 2 4 −2 | 1.6620 | 55.22 | 2 | 89.3 | 2.7 | 51.5 | 9.9 |
| 1 −2 7 | 1.6594 | 55.32 | 2 | 123.8 | 5.2 | 48.9 | 8.9 |
| 4 2 4 | 1.6582 | 55.36 | 2 | 97.2 | 3.2 | 48.1 | 8.6 |
| 0 4 4 | 1.6416 | 55.97 | 2 | 106.3 | 3.8 | 66.6 | 16.3 |
| 1 3 9 | 1.6378 | 56.11 | 2 | 127.3 | 5.4 | 80.5 | 23.7 |
| 4 1 −2 | 1.6290 | 56.44 | 2 | 117.7 | 4.5 | 53.2 | 10.3 |
| 0 2 10 | 1.6105 | 57.15 | 2 | 140.5 | 6.3 | 63.2 | 14.2 |
| 3 4 5 | 1.6091 | 57.20 | 2 | 140.6 | 6.3 | 79.4 | 22.4 |
| 0 3 −6 | 1.6049 | 57.37 | 2 | 129.5 | 5.3 | 70.1 | 17.3 |
| 3 −1 5 | 1.5979 | 57.64 | 2 | 103.6 | 3.3 | 70.2 | 17.3 |
| 2 1 10 | 1.5930 | 57.83 | 2 | 124.7 | 4.8 | 64.9 | 14.7 |
| 2 2 10 | 1.5902 | 57.95 | 2 | 92.7 | 2.6 | 50.5 | 8.9 |
| 2 −1 8 | 1.5879 | 58.04 | 2 | 79.1 | 1.9 | 58.5 | 11.9 |
| 4 0 0 | 1.5845 | 58.17 | 2 | 107.5 | 3.5 | 77.1 | 20.5 |
| 1 4 7 | 1.5840 | 58.19 | 2 | 120.7 | 4.4 | 56.1 | 10.9 |
| 4 0 2 | 1.5706 | 58.74 | 2 | 99.6 | 3.0 | 62.5 | 13.3 |
| 3 3 −5 | 1.5507 | 59.57 | 2 | 71.5 | 1.5 | 53.8 | 9.7 |
| 3 −2 1 | 1.5258 | 60.64 | 2 | 82.3 | 1.9 | 72.2 | 16.9 |
| 3 1 9 | 1.5255 | 60.65 | 2 | 97.9 | 2.7 | 68.0 | 15.0 |
| −2 3 4 | 1.5097 | 61.36 | 2 | 120.1 | 3.9 | 70.4 | 15.8 |
| −3 2 3 | 1.5005 | 61.77 | 2 | 122.5 | 4.0 | 67.6 | 14.4 |
| 3 4 −3 | 1.4917 | 62.18 | 2 | 128.9 | 4.4 | 74.5 | 17.3 |
| −2 2 8 | 1.4821 | 62.63 | 2 | 66.0 | 1.1 | 58.2 | 10.5 |
| 1 0 −11 | 1.4650 | 63.45 | 2 | 82.8 | 1.7 | 52.0 | 8.2 |
| 0 4 −4 | 1.4590 | 63.74 | 2 | 155.8 | 6.0 | 100.6 | 30.5 |
| 2 0 −10 | 1.4527 | 64.04 | 2 | 198.6 | 9.7 | 130.9 | 51.3 |
| 1 4 9 | 1.4343 | 64.97 | 2 | 66.1 | 1.0 | 53.5 | 8.4 |
| 3 0 9 | 1.4307 | 65.15 | 2 | 104.8 | 2.6 | 73.2 | 15.7 |
| 3 5 3 | 1.4134 | 66.05 | 2 | 80.2 | 1.5 | 58.8 | 9.9 |
| 0 3 −8 | 1.4050 | 66.49 | 2 | 74.4 | 1.3 | 64.8 | 11.9 |
| 3 5 1 | 1.4026 | 66.62 | 2 | 114.5 | 3.0 | 60.1 | 10.2 |
| 4 4 −2 | 1.3856 | 67.55 | 2 | 88.8 | 1.7 | 57.0 | 9.0 |
| 1 −1 11 | 1.3856 | 67.55 | 2 | 112.9 | 2.8 | 67.1 | 12.5 |
| 3 5 5 | 1.3849 | 67.59 | 2 | 111.9 | 2.7 | 114.2 | 36.2 |
| 1 −4 3 | 1.3782 | 67.96 | 2 | 59.8 | 0.8 | 64.0 | 11.3 |
| 2 0 −11 | 1.3478 | 69.71 | 2 | 78.8 | 1.3 | 60.8 | 9.8 |
| 5 1 1 | 1.3467 | 69.78 | 2 | 123.5 | 3.1 | 113.9 | 34.5 |

### Limits

As a test, six supercells were drawn from the harmonic phonons' own distribution of displacements, with zero-point motion. This is the rms force that the harmonic constants miss in them, as a share of the whole, at the first of 100, 300 and 600 K where it passes 40%. The test's supercell is smaller than the phonons', and has harmonic constants of its own. A large share need not shift an element's mean frequency much.

| T (K) | All atoms of S41 | O | F | Ca | Cr | Ga |
| --- | --- | --- | --- | --- | --- | --- |
| 100 | 68% | 93% | 19% | 21% | 18% | 22% |

Texture, absorption, anomalous scattering and diffuse scattering are left out. The neutron pattern is the nuclei's alone, with no magnetic lines. In S41 68% of the rms force at 100 K isn't harmonic, so its values at that temperature and above are rough. No separate long-range electric term is added to the phonons, so the splitting of longitudinal from transverse optical modes is missing at Γ and rough near it.

## Local structure and the atoms' vibrations of polymorph S41

The phonons here are calculated in the learned interatomic potential that was used for the structure search.

Total scattering and X-ray absorption fine structure see distances between atoms, blurred by vibration. Neighbours tend to move together, so the blur is less than their separate motions would give. For two atoms joined by the unit vector d, the mean square relative displacement is σ² = d·U₁·d + d·U₂·d − 2⟨(d·u₁)(d·u₂)⟩, where U is an atom's own mean square displacement and the last term is summed over all the phonons with their phases.

### Polymorph S41

The phonons are the learned potential's, from a supercell of 3136 atoms and a mesh of 10×8×4 wave vectors. Distances are those of its static structure, with no thermal expansion.

#### Near contacts

Each row is a set of contacts that symmetry makes equal, in the first shell of its two elements. Two elements are listed if their shortest distance is within 1.25 times the larger of their nearest-neighbour distances. A shell ends at the widest gap in their distances that begins within 1.35 times the shortest. σ² is in Å². The last column is the share of the two atoms' separate motion at 300 K that their moving together removes.

| Pair | Length (Å) | In the primitive cell | σ² at 20 K | σ² at 100 K | σ² at 200 K | σ² at 300 K | σ² at 450 K | σ² at 600 K | Correlation |
| --- | --- | --- | --- | --- | --- | --- | --- | --- | --- |
| O–O | 1.206 | 1 | 0.0013 | 0.0013 | 0.0013 | 0.0013 | 0.0013 | 0.0014 | 100% |
| O–O | 1.206 | 1 | 0.0013 | 0.0013 | 0.0013 | 0.0013 | 0.0013 | 0.0014 | 99% |
| Cr–O | 1.532 | 1 | 0.0013 | 0.0013 | 0.0013 | 0.0013 | 0.0014 | 0.0015 | 96% |
| Cr–O | 1.545 | 1 | 0.0014 | 0.0014 | 0.0014 | 0.0014 | 0.0015 | 0.0016 | 94% |
| Ca–F | 2.180 | 1 | 0.0031 | 0.0032 | 0.0038 | 0.0047 | 0.0063 | 0.0080 | 77% |
| Ca–F | 2.182 | 1 | 0.0033 | 0.0034 | 0.0040 | 0.0050 | 0.0067 | 0.0086 | 80% |
| Ca–F | 2.188 | 1 | 0.0033 | 0.0035 | 0.0041 | 0.0051 | 0.0069 | 0.0088 | 77% |
| Ca–F | 2.220 | 1 | 0.0037 | 0.0038 | 0.0045 | 0.0057 | 0.0077 | 0.0099 | 77% |
| Ca–F | 2.227 | 1 | 0.0037 | 0.0038 | 0.0046 | 0.0058 | 0.0078 | 0.0100 | 75% |
| Ca–F | 2.232 | 1 | 0.0038 | 0.0039 | 0.0048 | 0.0061 | 0.0083 | 0.0107 | 78% |
| Ca–F | 2.239 | 1 | 0.0038 | 0.0040 | 0.0049 | 0.0063 | 0.0086 | 0.0111 | 73% |
| Ca–F | 2.250 | 1 | 0.0039 | 0.0040 | 0.0050 | 0.0063 | 0.0087 | 0.0112 | 65% |
| Ca–F | 2.263 | 1 | 0.0040 | 0.0043 | 0.0054 | 0.0071 | 0.0098 | 0.0127 | 70% |
| Ca–F | 2.265 | 1 | 0.0042 | 0.0044 | 0.0056 | 0.0073 | 0.0101 | 0.0131 | 77% |
| Ca–F | 2.280 | 1 | 0.0041 | 0.0044 | 0.0055 | 0.0071 | 0.0098 | 0.0126 | 67% |
| Ca–F | 2.282 | 1 | 0.0041 | 0.0044 | 0.0056 | 0.0073 | 0.0101 | 0.0131 | 70% |
| Ca–F | 2.283 | 1 | 0.0039 | 0.0041 | 0.0051 | 0.0066 | 0.0091 | 0.0118 | 60% |
| Ca–F | 2.289 | 1 | 0.0041 | 0.0043 | 0.0054 | 0.0070 | 0.0097 | 0.0125 | 64% |
| Ca–F | 2.297 | 1 | 0.0042 | 0.0045 | 0.0057 | 0.0074 | 0.0103 | 0.0133 | 68% |
| Ca–F | 2.303 | 1 | 0.0043 | 0.0046 | 0.0059 | 0.0077 | 0.0107 | 0.0139 | 64% |
| Ca–F | 2.308 | 1 | 0.0039 | 0.0043 | 0.0055 | 0.0072 | 0.0100 | 0.0129 | 62% |
| Ca–F | 2.313 | 1 | 0.0046 | 0.0050 | 0.0068 | 0.0091 | 0.0128 | 0.0167 | 70% |
| Ca–F | 2.316 | 1 | 0.0043 | 0.0049 | 0.0067 | 0.0089 | 0.0126 | 0.0164 | 60% |
| Ca–F | 2.317 | 1 | 0.0044 | 0.0048 | 0.0062 | 0.0082 | 0.0115 | 0.0149 | 67% |
| Ca–F | 2.322 | 1 | 0.0045 | 0.0049 | 0.0065 | 0.0086 | 0.0121 | 0.0157 | 70% |
| Ca–F | 2.323 | 1 | 0.0041 | 0.0045 | 0.0059 | 0.0077 | 0.0107 | 0.0139 | 55% |
| Ca–F | 2.327 | 1 | 0.0043 | 0.0046 | 0.0060 | 0.0078 | 0.0109 | 0.0141 | 58% |
| Ca–F | 2.335 | 1 | 0.0045 | 0.0049 | 0.0063 | 0.0083 | 0.0117 | 0.0152 | 66% |
| Ca–F | 2.337 | 1 | 0.0045 | 0.0048 | 0.0062 | 0.0081 | 0.0114 | 0.0148 | 63% |
| Ca–F | 2.342 | 1 | 0.0044 | 0.0048 | 0.0064 | 0.0084 | 0.0118 | 0.0154 | 56% |
| Ca–F | 2.354 | 1 | 0.0044 | 0.0050 | 0.0067 | 0.0089 | 0.0125 | 0.0163 | 63% |
| Ca–F | 2.357 | 1 | 0.0048 | 0.0053 | 0.0072 | 0.0096 | 0.0136 | 0.0177 | 56% |
| Ca–F | 2.374 | 1 | 0.0044 | 0.0051 | 0.0070 | 0.0093 | 0.0132 | 0.0172 | 53% |
| Ca–F | 2.375 | 1 | 0.0045 | 0.0052 | 0.0070 | 0.0094 | 0.0133 | 0.0173 | 51% |
| Ca–F | 2.376 | 1 | 0.0049 | 0.0056 | 0.0078 | 0.0106 | 0.0151 | 0.0197 | 51% |
| Ca–F | 2.385 | 1 | 0.0052 | 0.0060 | 0.0083 | 0.0113 | 0.0161 | 0.0210 | 55% |
| Ca–F | 2.409 | 1 | 0.0058 | 0.0070 | 0.0104 | 0.0144 | 0.0208 | 0.0273 | 64% |
| Ca–F | 2.429 | 1 | 0.0060 | 0.0072 | 0.0108 | 0.0149 | 0.0216 | 0.0283 | 54% |
| Ca–F | 2.430 | 1 | 0.0055 | 0.0063 | 0.0089 | 0.0122 | 0.0175 | 0.0229 | 48% |
| Ca–F | 2.432 | 1 | 0.0055 | 0.0065 | 0.0093 | 0.0128 | 0.0183 | 0.0240 | 47% |
| Ca–F | 2.440 | 1 | 0.0055 | 0.0065 | 0.0095 | 0.0131 | 0.0188 | 0.0247 | 38% |
| Ca–F | 2.476 | 1 | 0.0068 | 0.0088 | 0.0139 | 0.0196 | 0.0286 | 0.0377 | 34% |
| Ca–F | 2.504 | 1 | 0.0055 | 0.0069 | 0.0102 | 0.0142 | 0.0204 | 0.0268 | 40% |
| Ca–F | 2.516 | 1 | 0.0069 | 0.0089 | 0.0140 | 0.0197 | 0.0287 | 0.0379 | 32% |
| Ca–F | 2.547 | 1 | 0.0069 | 0.0092 | 0.0146 | 0.0206 | 0.0301 | 0.0397 | 28% |
| Ca–F | 2.573 | 1 | 0.0076 | 0.0105 | 0.0171 | 0.0245 | 0.0359 | 0.0475 | 19% |
| Ca–F | 2.586 | 1 | 0.0076 | 0.0111 | 0.0184 | 0.0264 | 0.0387 | 0.0512 | 21% |
| Cr–F | 1.777 | 1 | 0.0018 | 0.0018 | 0.0019 | 0.0021 | 0.0025 | 0.0029 | 92% |
| Cr–F | 1.782 | 1 | 0.0019 | 0.0019 | 0.0019 | 0.0021 | 0.0025 | 0.0030 | 94% |
| Cr–F | 1.784 | 1 | 0.0019 | 0.0019 | 0.0020 | 0.0022 | 0.0026 | 0.0031 | 88% |
| Cr–F | 1.828 | 1 | 0.0021 | 0.0021 | 0.0022 | 0.0024 | 0.0030 | 0.0036 | 89% |
| Cr–F | 1.837 | 1 | 0.0020 | 0.0020 | 0.0021 | 0.0023 | 0.0028 | 0.0034 | 86% |
| Cr–F | 1.844 | 1 | 0.0021 | 0.0021 | 0.0022 | 0.0025 | 0.0031 | 0.0037 | 89% |
| Cr–F | 1.848 | 1 | 0.0021 | 0.0021 | 0.0022 | 0.0024 | 0.0029 | 0.0035 | 86% |
| Cr–F | 1.848 | 1 | 0.0021 | 0.0021 | 0.0022 | 0.0024 | 0.0029 | 0.0035 | 86% |
| Cr–F | 1.852 | 1 | 0.0022 | 0.0022 | 0.0024 | 0.0027 | 0.0034 | 0.0042 | 91% |
| Cr–F | 1.852 | 1 | 0.0021 | 0.0021 | 0.0022 | 0.0025 | 0.0030 | 0.0037 | 86% |
| Cr–F | 1.868 | 1 | 0.0022 | 0.0022 | 0.0024 | 0.0027 | 0.0034 | 0.0042 | 93% |
| Cr–F | 1.911 | 1 | 0.0023 | 0.0024 | 0.0026 | 0.0030 | 0.0038 | 0.0048 | 85% |
| Cr–F | 1.913 | 1 | 0.0024 | 0.0024 | 0.0026 | 0.0030 | 0.0038 | 0.0048 | 84% |
| Cr–F | 1.924 | 1 | 0.0025 | 0.0025 | 0.0027 | 0.0032 | 0.0041 | 0.0051 | 84% |
| Cr–F | 1.937 | 1 | 0.0027 | 0.0027 | 0.0029 | 0.0035 | 0.0045 | 0.0056 | 82% |
| Cr–F | 1.950 | 1 | 0.0026 | 0.0026 | 0.0029 | 0.0034 | 0.0044 | 0.0056 | 80% |
| Cr–F | 1.952 | 1 | 0.0026 | 0.0027 | 0.0029 | 0.0035 | 0.0045 | 0.0056 | 79% |
| Cr–F | 1.953 | 1 | 0.0027 | 0.0027 | 0.0030 | 0.0035 | 0.0046 | 0.0058 | 79% |
| Cr–F | 1.963 | 1 | 0.0027 | 0.0027 | 0.0030 | 0.0036 | 0.0047 | 0.0059 | 79% |
| Cr–F | 1.974 | 1 | 0.0029 | 0.0030 | 0.0036 | 0.0044 | 0.0058 | 0.0074 | 77% |
| Cr–F | 2.030 | 1 | 0.0034 | 0.0036 | 0.0045 | 0.0057 | 0.0079 | 0.0101 | 75% |
| Ga–F | 1.806 | 1 | 0.0020 | 0.0020 | 0.0021 | 0.0023 | 0.0028 | 0.0034 | 87% |
| Ga–F | 1.815 | 1 | 0.0021 | 0.0021 | 0.0022 | 0.0024 | 0.0030 | 0.0037 | 89% |
| Ga–F | 1.818 | 1 | 0.0021 | 0.0021 | 0.0022 | 0.0025 | 0.0031 | 0.0038 | 87% |
| Ga–F | 1.834 | 1 | 0.0021 | 0.0022 | 0.0023 | 0.0026 | 0.0033 | 0.0041 | 86% |
| Ga–F | 1.846 | 1 | 0.0022 | 0.0022 | 0.0024 | 0.0027 | 0.0034 | 0.0042 | 83% |
| Ga–F | 1.850 | 1 | 0.0023 | 0.0023 | 0.0025 | 0.0028 | 0.0036 | 0.0044 | 87% |
| Ga–F | 1.861 | 1 | 0.0023 | 0.0023 | 0.0025 | 0.0029 | 0.0037 | 0.0045 | 84% |
| Ga–F | 1.873 | 1 | 0.0023 | 0.0024 | 0.0026 | 0.0031 | 0.0040 | 0.0050 | 85% |
| Ga–F | 1.875 | 1 | 0.0024 | 0.0024 | 0.0027 | 0.0032 | 0.0041 | 0.0052 | 83% |
| Ga–F | 1.878 | 1 | 0.0023 | 0.0024 | 0.0027 | 0.0032 | 0.0042 | 0.0053 | 84% |
| Ga–F | 1.880 | 1 | 0.0023 | 0.0024 | 0.0027 | 0.0032 | 0.0041 | 0.0052 | 84% |
| Ga–F | 1.882 | 1 | 0.0025 | 0.0025 | 0.0028 | 0.0033 | 0.0042 | 0.0053 | 82% |
| Ga–F | 1.891 | 1 | 0.0026 | 0.0027 | 0.0031 | 0.0037 | 0.0049 | 0.0062 | 78% |
| Ga–F | 1.891 | 1 | 0.0025 | 0.0026 | 0.0029 | 0.0035 | 0.0046 | 0.0058 | 80% |
| Ga–F | 1.892 | 1 | 0.0025 | 0.0025 | 0.0029 | 0.0035 | 0.0046 | 0.0057 | 83% |
| Ga–F | 1.905 | 1 | 0.0026 | 0.0027 | 0.0030 | 0.0036 | 0.0048 | 0.0061 | 81% |
| Ga–F | 1.911 | 1 | 0.0026 | 0.0027 | 0.0030 | 0.0036 | 0.0048 | 0.0060 | 82% |
| Ga–F | 1.919 | 1 | 0.0027 | 0.0028 | 0.0032 | 0.0038 | 0.0051 | 0.0064 | 77% |
| Ga–F | 1.922 | 1 | 0.0027 | 0.0027 | 0.0032 | 0.0039 | 0.0052 | 0.0066 | 81% |
| Ga–F | 1.934 | 1 | 0.0028 | 0.0029 | 0.0034 | 0.0042 | 0.0055 | 0.0071 | 80% |
| Ga–F | 1.939 | 1 | 0.0029 | 0.0030 | 0.0035 | 0.0043 | 0.0058 | 0.0074 | 72% |
| Ga–F | 1.956 | 1 | 0.0030 | 0.0031 | 0.0037 | 0.0047 | 0.0063 | 0.0081 | 73% |
| Ga–F | 1.988 | 1 | 0.0033 | 0.0035 | 0.0044 | 0.0057 | 0.0078 | 0.0101 | 67% |
| Ga–F | 1.996 | 1 | 0.0033 | 0.0035 | 0.0044 | 0.0056 | 0.0077 | 0.0099 | 71% |

Where a shell is narrow, a measurement sees its thermal σ² and the static variance of its lengths added together. By kind, and split at any gap of over 0.2 Å, these are:

| Pair | Contacts in the primitive cell | Mean length (Å) | Static variance (Å²) | Thermal σ² at 20 K (Å²) | At 300 K | Range of lengths (Å) | Range of σ² at 300 K |
| --- | --- | --- | --- | --- | --- | --- | --- |
| O–O | 2 | 1.206 | 0.0000 | 0.0013 | 0.0013 | 1.206 to 1.206 | 0.0013 to 0.0013 |
| Cr–O | 2 | 1.538 | 0.0000 | 0.0013 | 0.0013 | 1.532 to 1.545 | 0.0013 to 0.0014 |
| Ca–F | 43 | 2.344 | 0.0103 | 0.0047 | 0.0101 | 2.180 to 2.586 | 0.0047 to 0.0264 |
| Cr–F | 21 | 1.887 | 0.0047 | 0.0023 | 0.0030 | 1.777 to 2.030 | 0.0021 to 0.0057 |
| Ga–F | 24 | 1.890 | 0.0024 | 0.0025 | 0.0035 | 1.806 to 1.996 | 0.0023 to 0.0057 |

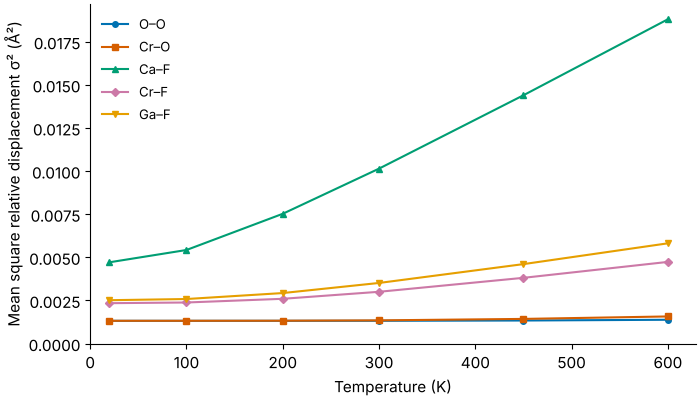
The mean σ² of each kind of near contact in S41. A stiff bond has a small value that rises slowly.

#### Pair distribution

Every pair within 13.5 Å adds a Gaussian of variance σ² at its distance. With ρᵢⱼ(r) the pairs of two elements per Å and per atom, each counted from both of its atoms, ρ the atoms per Å³ and w an element's weight, G(r) = Σ wᵢ·wⱼ·ρᵢⱼ(r)/(⟨w⟩²·r) − 4πr·ρ. Here ρ = 1/13.747. For X-rays w is taken as the atomic number, and for neutrons it is the natural element's scattering length in pymatgen's table. At 300 K, in 1/Å²:

| r (Å) | X-rays | neutrons |
| --- | --- | --- |
| 1.20 | −0.84 | −0.39 |
| 1.30 | −1.18 | −1.17 |
| 1.40 | −1.28 | −1.28 |
| 1.50 | −1.01 | −1.16 |
| 1.60 | −1.32 | −1.38 |
| 1.70 | −1.27 | −1.38 |
| 1.80 | 2.59 | 1.15 |
| 1.90 | 4.33 | 2.39 |
| 2.00 | 0.45 | −0.33 |
| 2.10 | −1.22 | −1.40 |
| 2.20 | −0.35 | −0.71 |
| 2.30 | 0.31 | −0.11 |
| 2.40 | −0.06 | 0.11 |
| 2.50 | −0.33 | 0.78 |
| 2.60 | −0.12 | 1.91 |
| 2.70 | −0.09 | 2.34 |
| 2.80 | −0.67 | 1.32 |
| 2.90 | −1.19 | 0.06 |
| 3.00 | −1.01 | −0.55 |
| 3.10 | −1.45 | −0.91 |
| 3.20 | −1.24 | −1.00 |
| 3.30 | −0.48 | −0.85 |
| 3.40 | 0.25 | −0.64 |
| 3.50 | 0.52 | −0.52 |
| 3.60 | 0.73 | −0.39 |
| 3.70 | 0.53 | −0.19 |
| 3.80 | 1.07 | 0.22 |
| 3.90 | 1.30 | 0.10 |
| 4.00 | 0.74 | −0.15 |
| 4.10 | 0.08 | −0.32 |
| 4.20 | −0.38 | −0.40 |
| 4.30 | −0.51 | −0.31 |
| 4.40 | −0.25 | −0.05 |
| 4.50 | 0.01 | 0.16 |
| 4.60 | 0.02 | 0.28 |
| 4.70 | 0.06 | 0.51 |
| 4.80 | 0.04 | 0.67 |
| 4.90 | −0.20 | 0.51 |
| 5.00 | −0.57 | 0.12 |
| 5.10 | −0.76 | −0.12 |
| 5.20 | −0.51 | 0.04 |
| 5.30 | −0.05 | 0.41 |
| 5.40 | 0.12 | 0.52 |
| 5.50 | 0.02 | 0.27 |
| 5.60 | 0.13 | 0.04 |
| 5.70 | 0.36 | −0.07 |
| 5.80 | 0.20 | −0.27 |
| 5.90 | −0.17 | −0.50 |
| 6.00 | −0.26 | −0.53 |
| 6.10 | −0.10 | −0.40 |
| 6.20 | 0.02 | −0.31 |
| 6.30 | −0.05 | −0.30 |
| 6.40 | −0.16 | −0.27 |
| 6.50 | −0.37 | −0.24 |
| 6.60 | −0.61 | −0.24 |
| 6.70 | −0.54 | −0.13 |
| 6.80 | 0.03 | 0.12 |
| 6.90 | 0.41 | 0.25 |
| 7.00 | 0.20 | 0.16 |
| 7.10 | 0.08 | 0.17 |
| 7.20 | 0.38 | 0.34 |
| 7.30 | 0.76 | 0.47 |
| 7.40 | 0.67 | 0.37 |
| 7.50 | 0.26 | 0.11 |
| 7.60 | 0.05 | −0.01 |
| 7.70 | 0.22 | 0.14 |
| 7.80 | 0.43 | 0.31 |
| 7.90 | 0.25 | 0.27 |
| 8.00 | −0.01 | 0.13 |

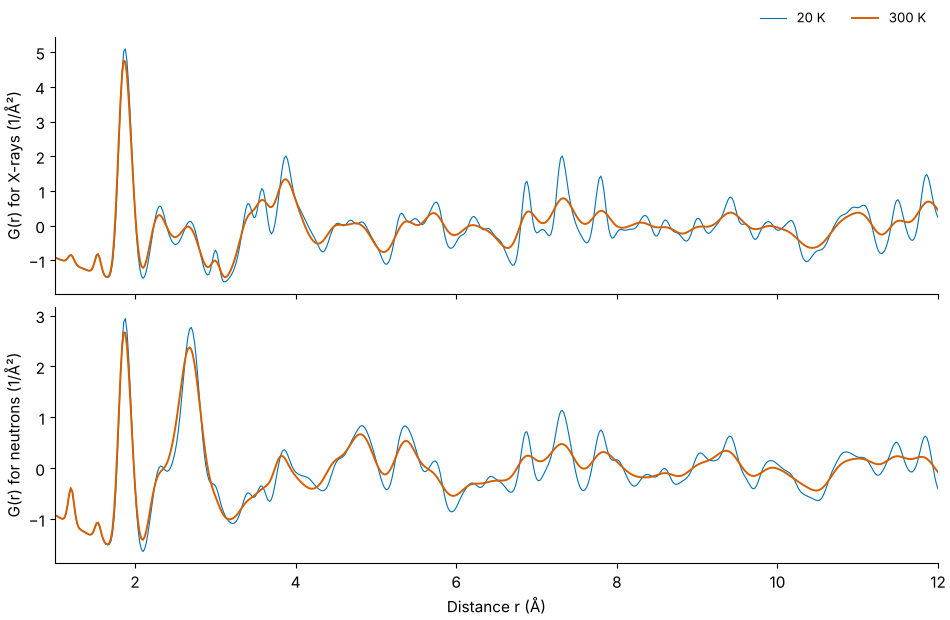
The reduced pair distribution function of S41 at 20 and 300 K, weighted for X-rays and for neutrons. The peaks' widths come from harmonic vibration alone, with no instrument's blur.

#### Kinetic energies and isotopes

An atom's kinetic energy K is half of its share of every mode's energy, and its mean force constant is its mass times its mean square angular frequency. K exceeds the classical 3kT/2 by an amount that, when hot, goes as the force constant over the mass, so among one element's sites the stiffest draws the heavy isotopes most. Modes too soft to count elsewhere are given their classical energy here. For a nominal isotope one unit heavier than the element's mean mass m, whether or not it has one, ln β = (K/kT − 3/2)/(m + 1), to first order in the mass. For the first site below at 300 K that is (57.525/25.852 − 1.5)/(16.00 + 1) = 42.66×10⁻³. Between two phases at equilibrium the difference of their 1000 ln β is the vibrational part of the fractionation, per thousand. In the heaviest elements the nucleus's size matters more.

| Element | Atoms | Nearest neighbour (Å) | K at 20 K (meV) | K at 300 K | K at 600 K | Force constant (N/m) | 1000 ln β at 300 K | At 600 K |
| --- | --- | --- | --- | --- | --- | --- | --- | --- |
| O | 1 | 1.206 | 30.600 | 57.525 | 90.715 | 407 | 42.66 | 14.97 |
| O | 1 | 1.206 | 29.695 | 57.363 | 90.622 | 404 | 42.29 | 14.87 |
| O | 1 | 1.532 | 40.025 | 57.558 | 88.914 | 315 | 42.73 | 12.92 |
| O | 1 | 1.206 | 31.898 | 57.738 | 90.826 | 410 | 43.14 | 15.10 |
| O | 1 | 1.206 | 31.315 | 57.545 | 90.705 | 406 | 42.70 | 14.96 |
| O | 1 | 1.545 | 40.268 | 56.813 | 88.266 | 294 | 41.04 | 12.19 |
| F | 1 | 1.818 | 29.847 | 47.846 | 82.388 | 149 | 17.54 | 4.67 |
| F | 1 | 1.939 | 27.095 | 45.675 | 81.144 | 110 | 13.34 | 3.47 |
| F | 1 | 1.868 | 29.363 | 47.574 | 82.224 | 144 | 17.01 | 4.51 |
| F | 1 | 1.806 | 30.023 | 48.224 | 82.615 | 156 | 18.27 | 4.89 |
| F | 1 | 1.891 | 26.510 | 45.834 | 81.256 | 113 | 13.65 | 3.58 |
| F | 1 | 1.777 | 30.676 | 48.944 | 83.074 | 172 | 19.66 | 5.34 |
| F | 1 | 1.905 | 30.762 | 47.444 | 82.090 | 139 | 16.76 | 4.39 |
| F | 1 | 1.953 | 28.199 | 46.287 | 81.473 | 120 | 14.52 | 3.79 |
| F | 1 | 1.782 | 31.263 | 49.138 | 83.161 | 174 | 20.04 | 5.42 |
| F | 1 | 1.892 | 30.445 | 48.162 | 82.560 | 154 | 18.15 | 4.84 |
| F | 1 | 1.846 | 30.379 | 47.947 | 82.430 | 150 | 17.73 | 4.71 |
| F | 1 | 1.875 | 30.741 | 48.116 | 82.517 | 153 | 18.06 | 4.80 |
| F | 1 | 1.950 | 32.003 | 48.324 | 82.579 | 154 | 18.46 | 4.86 |
| F | 1 | 1.850 | 29.047 | 47.244 | 82.025 | 137 | 16.38 | 4.32 |
| F | 1 | 1.848 | 29.445 | 47.808 | 82.386 | 149 | 17.47 | 4.67 |
| F | 1 | 1.911 | 32.601 | 48.785 | 82.841 | 162 | 19.36 | 5.11 |
| F | 1 | 1.837 | 28.922 | 47.886 | 82.470 | 152 | 17.62 | 4.75 |
| F | 1 | 1.852 | 28.537 | 47.135 | 81.991 | 137 | 16.16 | 4.29 |
| F | 1 | 1.873 | 30.910 | 48.569 | 82.801 | 162 | 18.94 | 5.07 |
| F | 1 | 1.919 | 29.024 | 46.717 | 81.710 | 127 | 15.36 | 4.02 |
| F | 1 | 1.844 | 31.026 | 48.444 | 82.715 | 159 | 18.70 | 4.99 |
| F | 1 | 1.861 | 29.415 | 47.224 | 82.014 | 137 | 16.34 | 4.31 |
| F | 1 | 1.974 | 30.053 | 47.243 | 81.994 | 136 | 16.37 | 4.29 |
| F | 1 | 1.848 | 28.100 | 47.371 | 82.171 | 143 | 16.62 | 4.46 |
| F | 1 | 1.882 | 29.806 | 47.199 | 81.977 | 136 | 16.29 | 4.28 |
| F | 1 | 1.952 | 27.518 | 46.048 | 81.352 | 116 | 14.06 | 3.67 |
| F | 1 | 1.828 | 31.462 | 48.842 | 82.935 | 166 | 19.47 | 5.20 |
| F | 1 | 1.878 | 31.373 | 48.745 | 82.895 | 165 | 19.28 | 5.16 |
| F | 1 | 1.834 | 29.145 | 47.394 | 82.125 | 141 | 16.67 | 4.42 |
| F | 1 | 1.891 | 29.366 | 47.031 | 81.892 | 133 | 15.96 | 4.19 |
| F | 1 | 1.963 | 30.803 | 47.587 | 82.172 | 141 | 17.04 | 4.46 |
| F | 1 | 1.815 | 29.490 | 47.683 | 82.294 | 146 | 17.23 | 4.58 |
| F | 1 | 1.852 | 27.861 | 47.014 | 81.948 | 136 | 15.93 | 4.25 |
| F | 1 | 1.934 | 32.120 | 48.394 | 82.619 | 155 | 18.60 | 4.90 |
| F | 1 | 1.784 | 30.193 | 48.517 | 82.818 | 163 | 18.84 | 5.09 |
| F | 1 | 2.030 | 26.720 | 45.603 | 81.104 | 108 | 13.20 | 3.43 |
| Ca | 1 | 2.232 | 21.105 | 43.209 | 79.836 | 146 | 4.17 | 1.07 |
| Ca | 1 | 2.188 | 20.377 | 42.986 | 79.721 | 139 | 3.96 | 1.02 |
| Ca | 1 | 2.180 | 20.689 | 43.145 | 79.809 | 145 | 4.11 | 1.06 |
| Ca | 1 | 2.220 | 21.278 | 43.345 | 79.910 | 151 | 4.30 | 1.11 |
| Ca | 1 | 2.263 | 20.314 | 42.746 | 79.590 | 130 | 3.74 | 0.96 |
| Ca | 1 | 2.182 | 20.558 | 42.986 | 79.720 | 139 | 3.96 | 1.02 |
| Cr | 1 | 1.837 | 32.914 | 49.816 | 83.485 | 502 | 8.06 | 2.16 |
| Cr | 1 | 1.532 | 36.913 | 54.633 | 86.656 | 797 | 11.57 | 3.32 |
| Cr | 1 | 1.848 | 32.615 | 49.606 | 83.360 | 491 | 7.90 | 2.12 |
| Cr | 1 | 1.545 | 35.974 | 53.111 | 85.657 | 704 | 10.46 | 2.96 |
| Ga | 1 | 1.850 | 24.148 | 45.138 | 80.894 | 375 | 3.48 | 0.91 |
| Ga | 1 | 1.818 | 24.339 | 45.463 | 81.094 | 399 | 3.66 | 0.97 |
| Ga | 1 | 1.815 | 24.083 | 45.201 | 80.942 | 382 | 3.51 | 0.93 |
| Ga | 1 | 1.806 | 24.716 | 45.593 | 81.163 | 407 | 3.73 | 0.99 |

### Limits

As a test, six supercells were drawn from the harmonic phonons' own distribution of displacements, with zero-point motion. This is the rms force that the harmonic constants miss in them, as a share of the whole, at the first of 100, 300 and 600 K where it passes 40%. The test's supercell is smaller than the phonons', and has harmonic constants of its own. A large share need not shift an element's mean frequency much.

| T (K) | All atoms of S41 | O | F | Ca | Cr | Ga |
| --- | --- | --- | --- | --- | --- | --- |
| 100 | 68% | 93% | 19% | 21% | 18% | 22% |

The motion is harmonic, so the peaks are symmetric. These values have no error bar of their own. The potential has no spins, so magnetic order, its heat capacity and its coupling to the lattice are left out. In S41 68% of the rms force at 100 K isn't harmonic, so its values at that temperature and above are rough. No separate long-range electric term is added to the phonons, so the splitting of longitudinal from transverse optical modes is missing at Γ and rough near it.

## Optical properties of Ca3Cr2Ga2O3F18 in polymorph S41

It is one ordered structure, in space group P1.

#### Set-up

The cell has 56 atoms, and these vectors in Å, which fix the axes x, y and z and all fractional coordinates: a₁ = (6.8787, 0.0000, 0.0000); a₂ = (2.8821, 6.6555, 0.0000); a₃ = (1.9728, 3.0541, 16.6049). The ground state is that of r²SCAN+rVV10 in VASP, at 600 eV on a 3×3×1 mesh, with 456 valence electrons. A Hubbard U − J of 2.2 eV on the d shell of Cr is added, as calculated in VASP for this composition, chosen within the range tried to match HSE06's moment, and the structure is kept as it was relaxed, without a U and with the relaxation's own spins. The spins are in the lowest collinear order that was found for a cell of 56 atoms, with all parallel.

```
       N       E                     dE             d eps       ncg     rms          rms(c)
DAV:   1     0.124308297318E+05    0.12431E+05   -0.21543E+05  5952   0.218E+03
DAV:   2     0.226386651750E+04   -0.10167E+05   -0.98251E+04  7116   0.110E+03
DAV:   3    -0.166683412785E+03   -0.24305E+04   -0.22590E+04 10368   0.586E+02
DAV:   4    -0.638249060768E+03   -0.47157E+03   -0.45129E+03 11360   0.331E+02
DAV:   5    -0.710691404162E+03   -0.72442E+02   -0.69760E+02 11360   0.144E+02
DAV:   6    -0.725655159365E+03   -0.14964E+02   -0.14414E+02 11360   0.765E+01    0.771E+01
DAV:   7    -0.491025177947E+03    0.23463E+03   -0.28437E+02 10312   0.963E+01    0.471E+01
DAV:   8    -0.484780790078E+03    0.62444E+01   -0.11704E+02 11144   0.596E+01    0.461E+01
DAV:   9    -0.475139968168E+03    0.96408E+01   -0.17930E+01 11056   0.356E+01    0.356E+01
DAV:  10    -0.477657449834E+03   -0.25175E+01   -0.56551E+00 11176   0.164E+01    0.298E+01
DAV:  11    -0.480167727253E+03   -0.25103E+01   -0.87780E+00 10352   0.209E+01    0.166E+01
DAV:  12    -0.480158701556E+03    0.90257E-02   -0.80052E+00 10600   0.183E+01    0.118E+01
DAV:  13    -0.480758219523E+03   -0.59952E+00   -0.28924E+00 10848   0.215E+01    0.386E+00
DAV:  14    -0.480715136506E+03    0.43083E-01   -0.76485E-01 11296   0.540E+00    0.292E+00
DAV:  15    -0.480759005213E+03   -0.43869E-01   -0.13900E-01 11000   0.517E+00    0.990E-01
DAV:  16    -0.480759979507E+03   -0.97429E-03   -0.50690E-02 11144   0.128E+00    0.817E-01
DAV:  17    -0.480760978728E+03   -0.99922E-03   -0.88301E-03 11288   0.730E-01    0.620E-01
DAV:  18    -0.480758770393E+03    0.22083E-02   -0.10232E-02 10312   0.112E+00    0.344E-01
DAV:  19    -0.480759407174E+03   -0.63678E-03   -0.58119E-03 10936   0.566E-01    0.211E-01
DAV:  20    -0.480759064841E+03    0.34233E-03   -0.19853E-03 11296   0.274E-01    0.214E-01
DAV:  21    -0.480758747588E+03    0.31725E-03   -0.71179E-04 10328   0.189E-01    0.195E-01
DAV:  22    -0.480757879488E+03    0.86810E-03   -0.39221E-04  7592   0.307E-01    0.915E-02
DAV:  23    -0.480757771635E+03    0.10785E-03   -0.82256E-04 10424   0.177E-01    0.602E-02
DAV:  24    -0.480757431385E+03    0.34025E-03   -0.12055E-04  5984   0.198E-01    0.309E-02
DAV:  25    -0.480757256164E+03    0.17522E-03   -0.44234E-04  9480   0.204E-01    0.426E-02
DAV:  26    -0.480757295761E+03   -0.39597E-04   -0.38216E-04  9672   0.106E-01    0.293E-02
DAV:  27    -0.480757250145E+03    0.45616E-04   -0.23350E-05  4976   0.601E-02    0.235E-02
DAV:  28    -0.480757172746E+03    0.77399E-04   -0.18875E-05  4960   0.109E-01    0.264E-02
DAV:  29    -0.480757182518E+03   -0.97721E-05   -0.20143E-04  8336   0.736E-02    0.220E-02
DAV:  30    -0.480757183050E+03   -0.53168E-06   -0.31047E-05  4816   0.557E-02
   1 F= -.48075718E+03 E0= -.48075718E+03  d E =-.134103E-10  mag=    12.0003
```

Its density was then held while many empty bands were found on other meshes. ε₂ is the sum of the squared dipoles of all the vertical transitions at each energy, broadened by Gaussians of 0.1 eV, since tetrahedra need too much memory in so large a cell. This treats electrons and holes as independent, so it has no excitons, no local fields and no transitions that need a phonon. These are the optical run's main settings.

```
ENCUT = 600
NBANDS = 452
ISMEAR = 0
SIGMA = 0.1
ISPIN = 2
LDAU = True
LDAUL = -1 -1 -1 2 -1
LDAUU = 0.0 0.0 0.0 2.2 0.0
METAGGA = R2SCAN
LUSE_VDW = True
BPARAM = 11.95
CPARAM = 0.0093
ICHARG = 11
LOPTICS = True
OMEGAMAX = 120
NEDOS = 12001
CSHIFT = 1e-06
```

#### Convergence

On the 2×2×1 mesh VASP's real part begins with the static tensor:

```
  frequency dependent      REAL DIELECTRIC FUNCTION (independent particle, no local field effects) density-density
     E(ev)        X           Y           Z
    0.000000    2.325539    2.227705    2.286807
```

On the 3×3×1 mesh VASP's real part begins with the static tensor:

```
  frequency dependent      REAL DIELECTRIC FUNCTION (independent particle, no local field effects) density-density
     E(ev)        X           Y           Z
    0.000000    2.324392    2.227324    2.286939
```

| Mesh | Distinct points | Bands | Complete to (eV) | Least direct gap (eV) | ε₁(0) along x | Along y | Along z | Mean |
| --- | --- | --- | --- | --- | --- | --- | --- | --- |
| 2×2×1 | 4 | 464 | 26.6 | 1.485 | 2.325 | 2.228 | 2.287 | 2.280 |
| 3×3×1 | 5 | 464 | 26.61 | 1.487 | 2.324 | 2.227 | 2.287 | 2.279 |

A run is complete up to its top band's lowest level, measured from the valence top. VASP rounds the number of bands up to suit its processors, so two meshes can have unlike numbers. The finer mesh is the one used from here on. As a check, the static limit was also summed directly from the dipoles at the mesh's points, as ε = 1 + (8π e²/V) Σ w r²/ΔE, where r² is the squared dipole as a mean over x, y and z, with e² = 14.400 eV Å, V = 760.19 Å³ and w each point's weight with its spins. That gives 2.279, against 2.280 from VASP. Up to 24 eV, where both runs are complete, this sum is 2.119 on the coarser mesh and 2.119 on the finer. The table shows how this sum and the oscillator strengths build up with the transitions' energy.

| Up to (eV) | ε₁(0) so far | Electrons' worth of strength |
| --- | --- | --- |
| 2 | 1.013 | 0.02 |
| 3 | 1.017 | 0.04 |
| 4 | 1.034 | 0.17 |
| 5 | 1.091 | 0.80 |
| 6 | 1.147 | 1.75 |
| 7 | 1.220 | 3.46 |
| 8 | 1.349 | 7.56 |
| 9 | 1.472 | 12.44 |
| 10 | 1.545 | 16.03 |
| 12 | 1.685 | 25.60 |
| 14 | 1.802 | 36.35 |
| 16 | 1.882 | 46.22 |
| 18 | 1.945 | 56.24 |
| 20 | 2.011 | 69.36 |
| 22 | 2.071 | 83.97 |
| 24 | 2.119 | 97.81 |
| 26 | 2.157 | 110.85 |
| 28 | 2.214 | 134.21 |
| 30 | 2.255 | 152.74 |
| all | 2.279 | 174.60 |

A complete set of bands would give about the cell's 456 electrons, so 281 are missing, all in transitions above 26.61 eV. One electron's strength at the energy ΔE adds (4π e² ħ²/mV)/ΔE² = 1.81 eV²/ΔE² to the static permittivity. So the permittivity here is too low, by at most 281 × 1.81/26.61² = 0.72, and by less as far as those transitions lie higher.

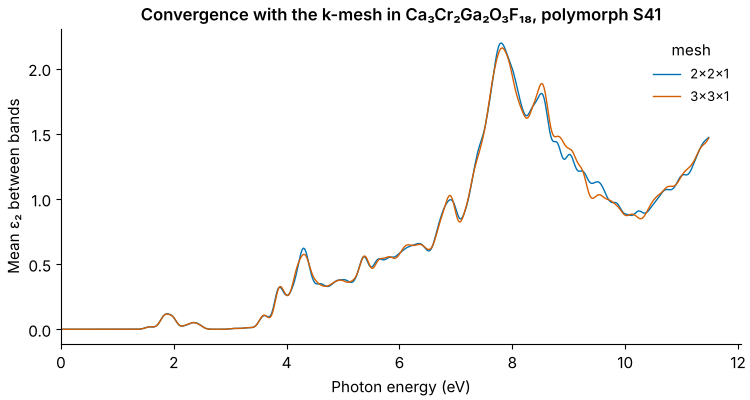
The mean ε₂ of transitions between bands on each k-mesh, as calculated, with no shift and no further smoothing.

#### The gap

The band edges were sought on the finer mesh and in a further run at the held density, at Γ and at the points where the band edges lay without a U. These are VASP's levels in eV round the gap, where the edges and the least direct gap lie.

```
 spin component 1
 k-point     2 :       0.5000    0.0000    0.0000
  band No.  band energies     occupation
    233       0.6907      1.00000
    234       0.7616      1.00000
    235       2.2507      0.00000
    236       2.2560      0.00000
 spin component 1
 k-point     3 :       0.0000    0.5000    0.0000
  band No.  band energies     occupation
    233       0.6948      1.00000
    234       0.7448      1.00000
    235       2.2306      0.00000
    236       2.2743      0.00000
```

So r²SCAN+rVV10+U has the valence top at (0.5, 0, 0), spin 1 and the conduction bottom at (0, 0.5, 0), spin 1, and its gap is 2.2306 − 0.7616 = 1.469 eV. The least direct gap is 1.486 eV, at (0, 0.5, 0), spin 1.

A semilocal functional tends to make gaps too narrow, so the levels were calculated again in the hybrid HSE06, with no U. A gap needs fewer k-points than a spectrum does. It was run at 500 eV on a 2×2×1 mesh, with the points where the band edges lay without a U added at no weight where the mesh lacks them. r²SCAN+U was run first with the same settings and no rVV10, to give the starting orbitals and a gap to compare with.

```
 spin component 1
 k-point     1 :       0.0000    0.0000    0.0000
  band No.  band energies     occupation
    233       0.6972      1.00000
    234       0.7486      1.00000
    235       2.2488      0.00000
    236       2.2795      0.00000
 k-point     2 :       0.5000    0.0000    0.0000
  band No.  band energies     occupation
    233       0.6948      1.00000
    234       0.7655      1.00000
    235       2.2582      0.00000
    236       2.2630      0.00000
 k-point     3 :       0.0000    0.5000    0.0000
  band No.  band energies     occupation
    233       0.6986      1.00000
    234       0.7485      1.00000
    235       2.2378      0.00000
    236       2.2814      0.00000
 k-point     4 :       0.5000    0.5000    0.0000
  band No.  band energies     occupation
    233       0.6921      1.00000
    234       0.7634      1.00000
    235       2.2519      0.00000
    236       2.2689      0.00000
 spin component 2
 k-point     1 :       0.0000    0.0000    0.0000
  band No.  band energies     occupation
    221      -1.2672      1.00000
    222      -1.1730      1.00000
    223       3.2524      0.00000
    224       3.3370      0.00000
 k-point     2 :       0.5000    0.0000    0.0000
  band No.  band energies     occupation
    221      -1.2455      1.00000
    222      -1.2327      1.00000
    223       3.2542      0.00000
    224       3.3372      0.00000
 k-point     3 :       0.0000    0.5000    0.0000
  band No.  band energies     occupation
    221      -1.2635      1.00000
    222      -1.1851      1.00000
    223       3.2523      0.00000
    224       3.3249      0.00000
 k-point     4 :       0.5000    0.5000    0.0000
  band No.  band energies     occupation
    221      -1.2525      1.00000
    222      -1.2228      1.00000
    223       3.2517      0.00000
    224       3.3390      0.00000
```

Its gap is 2.2378 − 0.7655 = 1.472 eV, and its least direct gap among these few points 1.488 eV. The hybrid then took these settings and cycles.

```
ENCUT = 500
NBANDS = 248
ISPIN = 2
GGA = PE
LHFCALC = True
HFSCREEN = 0.20787
PRECFOCK = Fast
```

```
       N       E                     dE             d eps       ncg     rms          rms(c)
DAV:   1    -0.438112073264E+03   -0.43811E+03   -0.47788E+00  7168   0.202E+01    0.301E+00
DAV:   2    -0.438219486430E+03   -0.10741E+00   -0.10992E+00  7080   0.903E+00    0.302E+00
DAV:   3    -0.438234367577E+03   -0.14881E-01   -0.20844E-01  7792   0.291E+00    0.271E+00
DAV:   4    -0.438234697843E+03   -0.33027E-03   -0.35907E-02  6160   0.144E+00    0.213E+00
DAV:   5    -0.438234273980E+03    0.42386E-03   -0.95032E-03  5240   0.831E-01    0.167E+00
DAV:   6    -0.438233357721E+03    0.91626E-03   -0.17416E-03  2960   0.535E-01    0.128E+00
DAV:   7    -0.438232963841E+03    0.39388E-03   -0.13856E-03  2472   0.351E-01
   1 F= -.43823296E+03 E0= -.43823296E+03  d E =-.674927E-14  mag=    12.0000
```

These are its levels at every point that was run.

```
 spin component 1
 k-point     1 :       0.0000    0.0000    0.0000
  band No.  band energies     occupation
    233      -0.3198      1.00000
    234      -0.2714      1.00000
    235       2.7299      0.00000
    236       2.7657      0.00000
 k-point     2 :       0.5000    0.0000    0.0000
  band No.  band energies     occupation
    233      -0.3027      1.00000
    234      -0.2647      1.00000
    235       2.7392      0.00000
    236       2.7497      0.00000
 k-point     3 :       0.0000    0.5000    0.0000
  band No.  band energies     occupation
    233      -0.3184      1.00000
    234      -0.2649      1.00000
    235       2.7172      0.00000
    236       2.7692      0.00000
 k-point     4 :       0.5000    0.5000    0.0000
  band No.  band energies     occupation
    233      -0.3045      1.00000
    234      -0.2767      1.00000
    235       2.7338      0.00000
    236       2.7531      0.00000
 spin component 2
 k-point     1 :       0.0000    0.0000    0.0000
  band No.  band energies     occupation
    221      -2.3680      1.00000
    222      -2.2756      1.00000
    223       3.5965      0.00000
    224       3.6501      0.00000
 k-point     2 :       0.5000    0.0000    0.0000
  band No.  band energies     occupation
    221      -2.3489      1.00000
    222      -2.3365      1.00000
    223       3.5985      0.00000
    224       3.6480      0.00000
 k-point     3 :       0.0000    0.5000    0.0000
  band No.  band energies     occupation
    221      -2.3624      1.00000
    222      -2.2891      1.00000
    223       3.5955      0.00000
    224       3.6376      0.00000
 k-point     4 :       0.5000    0.5000    0.0000
  band No.  band energies     occupation
    221      -2.3562      1.00000
    222      -2.3224      1.00000
    223       3.5952      0.00000
    224       3.6516      0.00000
```

The valence top lies at (0.5, 0, 0) in spin 1 and the conduction bottom at (0, 0.5, 0) in spin 1, so the gap is 2.7172 − (-0.2647) = 2.982 eV. Among these points the least direct gap is 2.982 eV, at (0, 0.5, 0). At the same settings the hybrid thus changes the gap by +1.510 eV. Those settings, with no rVV10, a lower cutoff and fewer points, take the gap from r²SCAN+rVV10+U's 1.469 to 1.472 eV, which no error bar here covers. Against the gap of the spectrum's own bands, HSE06's lies 2.9819 − 1.4690 = 1.5129 eV higher. Moving all their empty levels up by that puts their least direct gap at 1.486 + 1.513 = 3.00 eV.

These are the gaps within each spin, from the levels of those two runs.

| Spin | r²SCAN+U (eV) | HSE06 (eV) | Change |
| --- | --- | --- | --- |
| 1 | 1.472 | 2.982 | +1.510 |
| 2 | 4.424 | 5.871 | +1.447 |

For an error bar both were run again on a 1×1×1 mesh. First r²SCAN+U, then HSE06:

```
 spin component 1
 k-point     2 :       0.5000    0.0000    0.0000
  band No.  band energies     occupation
    233       0.6903      1.00000
    234       0.7603      1.00000
    235       2.2604      0.00000
    236       2.2666      0.00000
 spin component 1
 k-point     3 :       0.0000    0.5000    0.0000
  band No.  band energies     occupation
    233       0.6941      1.00000
    234       0.7433      1.00000
    235       2.2408      0.00000
    236       2.2843      0.00000
```

```
 spin component 1
 k-point     2 :       0.5000    0.0000    0.0000
  band No.  band energies     occupation
    233      -0.2719      1.00000
    234      -0.2138      0.99999
    235       2.7352      0.00000
    236       2.7428      0.00000
 spin component 1
 k-point     3 :       0.0000    0.5000    0.0000
  band No.  band energies     occupation
    233      -0.3130      1.00000
    234      -0.2396      1.00000
    235       2.7290      0.00000
    236       2.7789      0.00000
```

Here the gaps are 2.2408 − 0.7603 = 1.481 eV and 2.7290 − (-0.2138) = 2.943 eV, so the hybrid's change is +1.462 eV. HSE06's gaps on the two meshes differ by |2.9819 − 2.9428| = 0.0391 eV.

Spin–orbit coupling was left out, since without a U no p, d or f shell of arsenic or a heavier element makes up 5% of either band edge.

#### Which transitions are allowed

A transition's oscillator strength along an axis is f = ΔE |r|² / (ħ²/2m), with r the dipole between its two states, read from VASP's file WAVEDER. It is added up over degenerate levels, for one spin. ħ²/2m is 3.810 eV Å². Here and below, physical constants are CODATA's. V1 is the highest filled band and C1 the lowest empty one. Here a transition counts as allowed if f reaches 0.05 along some axis, as forbidden if it stays under 0.001, and as weak in between. These are the lowest at the points of the further run, among those from at most the 11 highest filled bands to at most the 7 lowest empty ones, with r²SCAN+rVV10+U's own energies.

At (0.333, 0.333, 0):

| ΔE (eV) | Spin | From | To | r² along x, y, z (Å²) | f along x | f along y | f along z | Kind |
| --- | --- | --- | --- | --- | --- | --- | --- | --- |
| 1.487 | 1 | V1 (O p 97%) | C1 (Cr d 63% and O p 29%) | 0.0000, 0.0000, 0.0000 | 0.0000 | 0.0000 | 0.0000 | forbidden |
| 1.508 | 1 | V1 (O p 97%) | C2 (Cr d 62% and O p 29%) | 0.0000, 0.0000, 0.0000 | 0.0000 | 0.0000 | 0.0000 | forbidden |
| 1.551 | 1 | V1 (O p 97%) | C3 (Cr d 66% and O p 25%) | 0.0062, 0.0031, 0.0017 | 0.0025 | 0.0013 | 0.0007 | weak |
| 1.554 | 1 | V2 (O p 97%) | C1 (Cr d 63% and O p 29%) | 0.0000, 0.0000, 0.0000 | 0.0000 | 0.0000 | 0.0000 | forbidden |
| 1.575 | 1 | V2 (O p 97%) | C2 (Cr d 62% and O p 29%) | 0.0000, 0.0000, 0.0000 | 0.0000 | 0.0000 | 0.0000 | forbidden |
| 1.618 | 1 | V2 (O p 97%) | C3 (Cr d 66% and O p 25%) | 0.0011, 0.0009, 0.0005 | 0.0005 | 0.0004 | 0.0002 | forbidden |
| 1.705 | 1 | V1 (O p 97%) | C4 (Cr d 64% and O p 25%) | 0.0016, 0.0001, 0.0009 | 0.0007 | 0.0001 | 0.0004 | forbidden |
| 1.772 | 1 | V2 (O p 97%) | C4 (Cr d 64% and O p 25%) | 0.0009, 0.0009, 0.0002 | 0.0004 | 0.0004 | 0.0001 | forbidden |
| 1.781 | 1 | V3 (Cr d 59%, F p 24% and O p 16%) | C1 (Cr d 63% and O p 29%) | 0.0034, 0.0012, 0.0004 | 0.0016 | 0.0006 | 0.0002 | weak |
| 1.788 | 1 | V4 (O p 92%) | C1 (Cr d 63% and O p 29%) | 0.0029, 0.0006, 0.0004 | 0.0014 | 0.0003 | 0.0002 | weak |
| 1.802 | 1 | V3 (Cr d 59%, F p 24% and O p 16%) | C2 (Cr d 62% and O p 29%) | 0.0074, 0.0038, 0.0007 | 0.0035 | 0.0018 | 0.0003 | weak |
| 1.809 | 1 | V4 (O p 92%) | C2 (Cr d 62% and O p 29%) | 0.0000, 0.0004, 0.0011 | 0.0000 | 0.0002 | 0.0005 | forbidden |

At (0.5, 0, 0):

| ΔE (eV) | Spin | From | To | r² along x, y, z (Å²) | f along x | f along y | f along z | Kind |
| --- | --- | --- | --- | --- | --- | --- | --- | --- |
| 1.489 | 1 | V1 (O p 96%) | C1 (Cr d 62% and O p 30%) | 0.0000, 0.0000, 0.0000 | 0.0000 | 0.0000 | 0.0000 | forbidden |
| 1.494 | 1 | V1 (O p 96%) | C2 (Cr d 62% and O p 29%) | 0.0000, 0.0000, 0.0000 | 0.0000 | 0.0000 | 0.0000 | forbidden |
| 1.550 | 1 | V1 (O p 96%) | C3 (Cr d 66% and O p 25%) | 0.0058, 0.0028, 0.0024 | 0.0024 | 0.0012 | 0.0010 | weak |
| 1.560 | 1 | V2 (O p 97%) | C1 (Cr d 62% and O p 30%) | 0.0000, 0.0000, 0.0000 | 0.0000 | 0.0000 | 0.0000 | forbidden |
| 1.565 | 1 | V2 (O p 97%) | C2 (Cr d 62% and O p 29%) | 0.0000, 0.0000, 0.0000 | 0.0000 | 0.0000 | 0.0000 | forbidden |
| 1.621 | 1 | V2 (O p 97%) | C3 (Cr d 66% and O p 25%) | 0.0024, 0.0001, 0.0006 | 0.0010 | 0.0000 | 0.0003 | weak |
| 1.692 | 1 | V1 (O p 96%) | C4 (Cr d 64% and O p 25%) | 0.0012, 0.0022, 0.0005 | 0.0005 | 0.0010 | 0.0002 | forbidden |
| 1.762 | 1 | V2 (O p 97%) | C4 (Cr d 64% and O p 25%) | 0.0011, 0.0001, 0.0004 | 0.0005 | 0.0000 | 0.0002 | forbidden |
| 1.780 | 1 | V3 (Cr d 60%, F p 24% and O p 15%) | C1 (Cr d 62% and O p 30%) | 0.0094, 0.0018, 0.0000 | 0.0044 | 0.0008 | 0.0000 | weak |
| 1.785 | 1 | V3 (Cr d 60%, F p 24% and O p 15%) | C2 (Cr d 62% and O p 29%) | 0.0008, 0.0003, 0.0001 | 0.0004 | 0.0001 | 0.0001 | forbidden |
| 1.795 | 1 | V4 (O p 89%) | C1 (Cr d 62% and O p 30%) | 0.0011, 0.0056, 0.0004 | 0.0005 | 0.0026 | 0.0002 | weak |
| 1.800 | 1 | V4 (O p 89%) | C2 (Cr d 62% and O p 29%) | 0.0011, 0.0005, 0.0000 | 0.0005 | 0.0002 | 0.0000 | forbidden |

At (0, 0.5, 0):

| ΔE (eV) | Spin | From | To | r² along x, y, z (Å²) | f along x | f along y | f along z | Kind |
| --- | --- | --- | --- | --- | --- | --- | --- | --- |
| 1.486 | 1 | V1 (O p 97%) | C1 (Cr d 63% and O p 29%) | 0.0000, 0.0000, 0.0000 | 0.0000 | 0.0000 | 0.0000 | forbidden |
| 1.530 | 1 | V1 (O p 97%) | C2 (Cr d 62% and O p 29%) | 0.0000, 0.0000, 0.0000 | 0.0000 | 0.0000 | 0.0000 | forbidden |
| 1.536 | 1 | V2 (O p 97%) | C1 (Cr d 63% and O p 29%) | 0.0000, 0.0000, 0.0000 | 0.0000 | 0.0000 | 0.0000 | forbidden |
| 1.564 | 1 | V1 (O p 97%) | C3 (Cr d 66% and O p 25%) | 0.0066, 0.0029, 0.0011 | 0.0027 | 0.0012 | 0.0005 | weak |
| 1.580 | 1 | V2 (O p 97%) | C2 (Cr d 62% and O p 29%) | 0.0000, 0.0000, 0.0000 | 0.0000 | 0.0000 | 0.0000 | forbidden |
| 1.614 | 1 | V2 (O p 97%) | C3 (Cr d 66% and O p 25%) | 0.0002, 0.0019, 0.0005 | 0.0001 | 0.0008 | 0.0002 | forbidden |
| 1.717 | 1 | V1 (O p 97%) | C4 (Cr d 64% and O p 25%) | 0.0025, 0.0015, 0.0001 | 0.0011 | 0.0007 | 0.0000 | weak |
| 1.760 | 1 | V3 (Cr d 64%, F p 25% and O p 10%) | C1 (Cr d 63% and O p 29%) | 0.0003, 0.0006, 0.0001 | 0.0001 | 0.0003 | 0.0000 | forbidden |
| 1.767 | 1 | V2 (O p 97%) | C4 (Cr d 64% and O p 25%) | 0.0015, 0.0001, 0.0004 | 0.0007 | 0.0000 | 0.0002 | forbidden |
| 1.774 | 1 | V4 (O p 91%) | C1 (Cr d 63% and O p 29%) | 0.0013, 0.0000, 0.0003 | 0.0006 | 0.0000 | 0.0001 | forbidden |
| 1.804 | 1 | V3 (Cr d 64%, F p 25% and O p 10%) | C2 (Cr d 62% and O p 29%) | 0.0037, 0.0019, 0.0001 | 0.0018 | 0.0009 | 0.0000 | weak |
| 1.818 | 1 | V4 (O p 91%) | C2 (Cr d 62% and O p 29%) | 0.0053, 0.0038, 0.0005 | 0.0025 | 0.0018 | 0.0002 | weak |

At Γ:

| ΔE (eV) | Spin | From | To | r² along x, y, z (Å²) | f along x | f along y | f along z | Kind |
| --- | --- | --- | --- | --- | --- | --- | --- | --- |
| 1.497 | 1 | V1 (O p 97%) | C1 (Cr d 63% and O p 29%) | 0.0000, 0.0000, 0.0000 | 0.0000 | 0.0000 | 0.0000 | forbidden |
| 1.528 | 1 | V1 (O p 97%) | C2 (Cr d 62% and O p 29%) | 0.0001, 0.0000, 0.0001 | 0.0000 | 0.0000 | 0.0001 | forbidden |
| 1.549 | 1 | V2 (O p 97%) | C1 (Cr d 63% and O p 29%) | 0.0000, 0.0000, 0.0000 | 0.0000 | 0.0000 | 0.0000 | forbidden |
| 1.566 | 1 | V1 (O p 97%) | C3 (Cr d 66% and O p 25%) | 0.0069, 0.0016, 0.0019 | 0.0029 | 0.0007 | 0.0008 | weak |
| 1.579 | 1 | V2 (O p 97%) | C2 (Cr d 62% and O p 29%) | 0.0000, 0.0000, 0.0000 | 0.0000 | 0.0000 | 0.0000 | forbidden |
| 1.617 | 1 | V2 (O p 97%) | C3 (Cr d 66% and O p 25%) | 0.0005, 0.0007, 0.0012 | 0.0002 | 0.0003 | 0.0005 | forbidden |
| 1.722 | 1 | V1 (O p 97%) | C4 (Cr d 64% and O p 25%) | 0.0018, 0.0000, 0.0005 | 0.0008 | 0.0000 | 0.0002 | forbidden |
| 1.774 | 1 | V2 (O p 97%) | C4 (Cr d 64% and O p 25%) | 0.0007, 0.0007, 0.0003 | 0.0003 | 0.0003 | 0.0001 | forbidden |
| 1.776 | 1 | V3 (Cr d 64% and F p 26%) | C1 (Cr d 63% and O p 29%) | 0.0013, 0.0003, 0.0000 | 0.0006 | 0.0001 | 0.0000 | forbidden |
| 1.783 | 1 | V4 (O p 93%) | C1 (Cr d 63% and O p 29%) | 0.0009, 0.0025, 0.0002 | 0.0004 | 0.0012 | 0.0001 | weak |
| 1.807 | 1 | V3 (Cr d 64% and F p 26%) | C2 (Cr d 62% and O p 29%) | 0.0067, 0.0035, 0.0000 | 0.0032 | 0.0017 | 0.0000 | weak |
| 1.814 | 1 | V4 (O p 93%) | C2 (Cr d 62% and O p 29%) | 0.0019, 0.0001, 0.0007 | 0.0009 | 0.0000 | 0.0003 | forbidden |

The lowest transition, at (0, 0.5, 0), goes from O p 97% to Cr d 63% and O p 29%. It is forbidden. None of the transitions listed is allowed.

#### The spectrum

These are rows of VASP's imaginary part, every 0.1 eV and then every 0.5, on the 3×3×1 mesh, from just under the gap, before any shift.

```
  frequency dependent IMAGINARY DIELECTRIC FUNCTION (independent particle, no local field effects) density-density
     E(ev)      X         Y         Z
    1.200000    0.000000    0.000000    0.000000
    1.300000    0.000039    0.000018    0.000015
    1.400000    0.002344    0.001056    0.000764
    1.500000    0.020332    0.009370    0.006396
    1.600000    0.030302    0.015391    0.009938
    1.700000    0.045793    0.027691    0.013028
    1.800000    0.129197    0.093526    0.054376
    1.900000    0.165486    0.095139    0.088696
    2.000000    0.157442    0.042217    0.069347
    2.100000    0.051739    0.011940    0.029861
    2.200000    0.040502    0.009333    0.040198
    2.300000    0.077754    0.011748    0.052638
    2.400000    0.087074    0.010727    0.043916
    2.500000    0.045248    0.004480    0.019103
    2.600000    0.005661    0.000491    0.002368
    2.700000    0.000109    0.000009    0.000049
    2.800000    0.000004    0.000008    0.000002
    2.900000    0.000259    0.000588    0.000136
    3.000000    0.002911    0.006473    0.001641
    3.100000    0.005581    0.011512    0.003171
    3.200000    0.006368    0.013187    0.002360
    3.300000    0.010078    0.022092    0.002816
    3.400000    0.020974    0.018133    0.003845
    3.500000    0.122824    0.024321    0.020681
    3.600000    0.242972    0.034022    0.049196
    3.700000    0.166071    0.035205    0.060546
    3.800000    0.376949    0.142511    0.126366
    3.900000    0.549181    0.261941    0.169812
    4.000000    0.379264    0.239100    0.159621
    4.100000    0.464054    0.270112    0.270805
    4.200000    0.655860    0.416975    0.415295
    4.300000    0.699525    0.598817    0.435856
    4.400000    0.548706    0.543179    0.408829
    4.500000    0.342215    0.324510    0.472780
    4.600000    0.268842    0.234080    0.525819
    4.700000    0.295822    0.231234    0.464671
    4.800000    0.294346    0.277796    0.475640
    4.900000    0.346068    0.316791    0.454928
    5.000000    0.361514    0.348250    0.400509
    5.100000    0.388169    0.337555    0.363446
    5.200000    0.483027    0.336801    0.344915
    5.300000    0.625088    0.451916    0.398489
    5.400000    0.707247    0.520274    0.437252
    5.500000    0.563886    0.468340    0.384664
    5.600000    0.503115    0.540993    0.502468
    5.700000    0.495373    0.507081    0.619757
    5.800000    0.533739    0.504075    0.641498
    5.900000    0.531349    0.489784    0.623933
    6.000000    0.537799    0.536654    0.642978
    6.100000    0.542975    0.679332    0.691090
    6.200000    0.562335    0.705208    0.670282
    6.300000    0.656709    0.663339    0.615963
    6.400000    0.733906    0.612784    0.592962
    6.500000    0.661587    0.603366    0.582809
    6.600000    0.644217    0.699605    0.620719
    6.700000    0.831100    0.805611    0.752292
    6.800000    1.139664    0.849634    0.823619
    6.900000    1.318327    0.904691    0.845036
    7.000000    1.068329    0.781349    0.814838
    7.100000    0.885776    0.742048    0.879433
    7.200000    0.995610    0.925093    1.008757
    7.300000    1.150260    1.125684    1.249367
    7.400000    1.335591    1.302110    1.376571
    7.500000    1.572922    1.576270    1.373394
    7.600000    2.027663    1.740524    1.571306
    7.700000    2.299600    1.723630    2.053424
    7.800000    2.401843    1.675140    2.401125
    7.900000    2.188612    1.611683    2.521941
    8.000000    1.982891    1.586016    2.273376
    8.100000    1.830498    1.536506    1.929917
    8.200000    1.623334    1.500377    1.802225
    8.300000    1.637382    1.501085    1.789322
    8.400000    1.911987    1.580050    1.786196
    8.500000    2.021777    1.794912    1.814494
    8.600000    1.690544    1.892333    1.714843
    8.700000    1.409365    1.714389    1.427524
    8.800000    1.349982    1.617145    1.469569
    8.900000    1.295968    1.517867    1.495878
    9.000000    1.321233    1.388033    1.459331
    9.100000    1.311115    1.338792    1.355095
    9.200000    1.185534    1.371166    1.207038
    9.300000    1.102922    1.225393    1.079306
    9.400000    1.035182    1.065046    0.926814
    9.500000    1.014410    1.143633    0.911158
    9.600000    1.017995    1.140774    0.902567
    9.700000    1.004970    1.032709    0.943580
    9.800000    0.880022    1.035639    0.980506
    9.900000    0.748983    1.054192    0.961915
   10.000000    0.696544    0.978549    0.953956
   10.100000    0.737680    0.948470    0.961311
   10.200000    0.814217    0.923888    0.864633
   10.300000    0.836241    0.910143    0.812590
   10.400000    0.925888    0.926387    0.888902
   10.500000    1.038601    0.926795    1.000840
   10.600000    1.094063    0.922115    1.090720
   10.700000    1.101249    0.985370    1.145326
   10.800000    1.100395    1.030627    1.163039
   10.900000    1.114813    1.064055    1.149486
   11.000000    1.197026    1.137082    1.194250
   11.100000    1.230145    1.159757    1.296105
   11.200000    1.225815    1.234465    1.376252
   11.300000    1.296509    1.357803    1.443274
   11.400000    1.358084    1.388525    1.513905
   11.500000    1.506239    1.379756    1.563034
   12.000000    1.630318    1.403399    1.704047
   12.500000    1.373849    1.225742    1.406880
   13.000000    1.148334    1.019170    1.208616
   13.500000    0.972158    0.966374    1.074567
   14.000000    0.953087    0.962972    1.085582
   14.500000    0.960758    0.891941    1.016207
   15.000000    0.868269    0.804055    0.947008
   15.500000    1.250839    1.492977    1.264648
   16.000000    0.780477    0.807437    0.776850
   16.500000    0.838213    0.801319    0.802147
   17.000000    0.884429    0.843014    0.827039
   17.500000    0.894154    0.819120    0.851881
   18.000000    0.911397    0.830279    0.948749
   18.500000    1.006943    0.886016    0.969243
   19.000000    1.067575    1.007396    1.009175
   19.500000    1.085368    0.972953    0.961491
   20.000000    1.078547    1.034555    1.057250
   20.500000    1.036896    1.073278    0.996847
   21.000000    0.979514    1.002496    0.937230
   21.500000    0.975785    0.952465    0.947458
   22.000000    0.984376    0.981901    0.932460
   22.500000    0.938842    0.928504    0.844394
   23.000000    0.872908    0.824436    0.817349
```

Every transition under 30 eV was moved up by the 1.513 eV that brings the gap to HSE06's, with its dipole kept, and ε₁ was found again. That takes the mean static permittivity from 2.28 to 2.12, with principal values from 2.06 to 2.16.

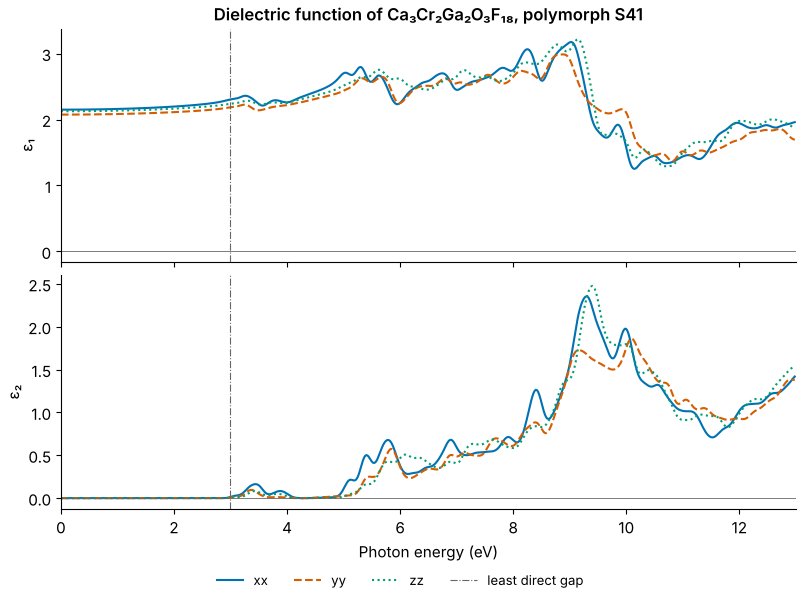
The real (top) and imaginary (bottom) diagonal parts of the dielectric tensor from independent transitions in r²SCAN+rVV10+U, moved up by 1.51 eV to HSE06's gap, smoothed by 0.05 eV.

The table gives the tensor that results, in the axes above, each value as a mean over 0.02 eV. The complex index is n + ik = √ε, the absorption coefficient is α = 4πk/λ, and the reflectance face on is |(√ε − 1)/(√ε + 1)|². In the table n, k and α are those of the mean of the tensor's diagonal, and R is the mean over its three principal polarisations.

| Energy (eV) | ε₁ xx | ε₁ yy | ε₁ zz | ε₁ xy | ε₁ xz | ε₁ yz | ε₂ xx | ε₂ yy | ε₂ zz | ε₂ xy | ε₂ xz | ε₂ yz | n | k | α (1/µm) | R (%) |
| --- | --- | --- | --- | --- | --- | --- | --- | --- | --- | --- | --- | --- | --- | --- | --- | --- |
| 0.0 | 2.15 | 2.07 | 2.12 | -0.03 | 0.00 | 0.02 | 0.00 | 0.00 | 0.00 | 0.00 | 0.00 | 0.00 | 1.455 | 0.000 | 0.00 | 3.4 |
| 0.5 | 2.15 | 2.08 | 2.13 | -0.03 | 0.00 | 0.02 | 0.00 | 0.00 | 0.00 | 0.00 | 0.00 | 0.00 | 1.455 | 0.000 | 0.00 | 3.4 |
| 1.0 | 2.16 | 2.08 | 2.13 | -0.03 | 0.00 | 0.02 | 0.00 | 0.00 | 0.00 | 0.00 | 0.00 | 0.00 | 1.458 | 0.000 | 0.00 | 3.5 |
| 1.5 | 2.17 | 2.09 | 2.15 | -0.04 | 0.00 | 0.02 | 0.00 | 0.00 | 0.00 | 0.00 | 0.00 | 0.00 | 1.462 | 0.000 | 0.00 | 3.5 |
| 2.0 | 2.20 | 2.11 | 2.16 | -0.04 | 0.00 | 0.02 | 0.00 | 0.00 | 0.00 | 0.00 | 0.00 | 0.00 | 1.469 | 0.000 | 0.00 | 3.6 |
| 2.1 | 2.20 | 2.12 | 2.17 | -0.04 | 0.00 | 0.02 | 0.00 | 0.00 | 0.00 | 0.00 | 0.00 | 0.00 | 1.470 | 0.000 | 0.00 | 3.6 |
| 2.2 | 2.21 | 2.12 | 2.17 | -0.04 | 0.00 | 0.02 | 0.00 | 0.00 | 0.00 | 0.00 | 0.00 | 0.00 | 1.472 | 0.000 | 0.00 | 3.6 |
| 2.3 | 2.21 | 2.13 | 2.18 | -0.04 | 0.00 | 0.02 | 0.00 | 0.00 | 0.00 | 0.00 | 0.00 | 0.00 | 1.474 | 0.000 | 0.00 | 3.7 |
| 2.4 | 2.22 | 2.13 | 2.18 | -0.04 | 0.00 | 0.02 | 0.00 | 0.00 | 0.00 | 0.00 | 0.00 | 0.00 | 1.476 | 0.000 | 0.00 | 3.7 |
| 2.5 | 2.23 | 2.14 | 2.19 | -0.04 | 0.00 | 0.02 | 0.00 | 0.00 | 0.00 | 0.00 | 0.00 | 0.00 | 1.478 | 0.000 | 0.00 | 3.7 |
| 2.6 | 2.24 | 2.14 | 2.20 | -0.05 | 0.00 | 0.02 | 0.00 | 0.00 | 0.00 | 0.00 | 0.00 | 0.00 | 1.481 | 0.000 | 0.00 | 3.8 |
| 2.7 | 2.25 | 2.15 | 2.21 | -0.05 | 0.00 | 0.02 | 0.00 | 0.00 | 0.00 | 0.00 | 0.00 | 0.00 | 1.484 | 0.000 | 0.00 | 3.8 |
| 2.8 | 2.26 | 2.16 | 2.21 | -0.05 | 0.00 | 0.02 | 0.00 | 0.00 | 0.00 | 0.00 | 0.00 | 0.00 | 1.487 | 0.000 | 0.00 | 3.8 |
| 2.9 | 2.28 | 2.17 | 2.23 | -0.05 | 0.00 | 0.01 | 0.00 | 0.00 | 0.00 | 0.00 | 0.00 | 0.00 | 1.492 | 0.000 | 0.00 | 3.9 |
| 3.0 | 2.31 | 2.19 | 2.24 | -0.05 | 0.00 | 0.01 | 0.02 | 0.01 | 0.01 | 0.01 | -0.01 | -0.01 | 1.498 | 0.003 | 0.10 | 4.0 |
| 3.1 | 2.31 | 2.20 | 2.25 | -0.08 | 0.01 | 0.01 | 0.03 | 0.02 | 0.01 | 0.02 | -0.01 | -0.01 | 1.501 | 0.006 | 0.20 | 4.0 |
| 3.2 | 2.35 | 2.22 | 2.27 | -0.11 | 0.03 | 0.01 | 0.04 | 0.02 | 0.01 | -0.01 | 0.00 | -0.01 | 1.510 | 0.008 | 0.27 | 4.1 |
| 3.3 | 2.36 | 2.23 | 2.29 | -0.11 | 0.01 | 0.01 | 0.12 | 0.08 | 0.05 | -0.07 | 0.04 | -0.05 | 1.515 | 0.027 | 0.92 | 4.2 |
| 3.4 | 2.31 | 2.16 | 2.26 | -0.04 | -0.06 | 0.08 | 0.16 | 0.10 | 0.09 | -0.10 | 0.02 | -0.05 | 1.498 | 0.039 | 1.33 | 4.0 |
| 3.5 | 2.23 | 2.13 | 2.22 | 0.01 | -0.01 | 0.08 | 0.17 | 0.05 | 0.07 | -0.08 | -0.08 | 0.02 | 1.482 | 0.032 | 1.15 | 3.8 |
| 3.6 | 2.20 | 2.16 | 2.23 | 0.02 | 0.07 | 0.04 | 0.06 | 0.01 | 0.03 | -0.02 | -0.02 | 0.02 | 1.482 | 0.012 | 0.45 | 3.8 |
| 3.7 | 2.27 | 2.18 | 2.26 | 0.00 | 0.05 | 0.04 | 0.04 | 0.01 | 0.04 | 0.01 | 0.02 | 0.02 | 1.496 | 0.010 | 0.36 | 4.0 |
| 3.8 | 2.30 | 2.20 | 2.26 | -0.03 | 0.02 | 0.04 | 0.07 | 0.01 | 0.05 | 0.02 | 0.04 | 0.02 | 1.501 | 0.015 | 0.58 | 4.0 |
| 3.9 | 2.27 | 2.21 | 2.25 | -0.05 | -0.01 | 0.02 | 0.09 | 0.01 | 0.05 | 0.01 | 0.03 | 0.02 | 1.498 | 0.016 | 0.64 | 4.0 |
| 4.0 | 2.25 | 2.22 | 2.25 | -0.05 | -0.01 | 0.02 | 0.05 | 0.01 | 0.02 | 0.00 | 0.00 | 0.01 | 1.497 | 0.009 | 0.37 | 4.0 |
| 4.1 | 2.28 | 2.23 | 2.27 | -0.05 | 0.00 | 0.02 | 0.01 | 0.00 | 0.00 | 0.00 | 0.00 | 0.00 | 1.505 | 0.001 | 0.06 | 4.1 |
| 4.2 | 2.32 | 2.25 | 2.30 | -0.05 | 0.01 | 0.03 | 0.00 | 0.00 | 0.00 | 0.00 | 0.00 | 0.00 | 1.514 | 0.000 | 0.00 | 4.2 |
| 4.3 | 2.36 | 2.27 | 2.32 | -0.06 | 0.01 | 0.03 | 0.00 | 0.00 | 0.00 | 0.00 | 0.00 | 0.00 | 1.522 | 0.000 | 0.00 | 4.3 |
| 4.4 | 2.39 | 2.29 | 2.34 | -0.06 | 0.01 | 0.03 | 0.00 | 0.00 | 0.00 | 0.00 | 0.00 | 0.00 | 1.529 | 0.000 | 0.00 | 4.4 |
| 4.5 | 2.42 | 2.31 | 2.36 | -0.07 | 0.02 | 0.03 | 0.00 | 0.01 | 0.00 | 0.00 | 0.00 | 0.00 | 1.538 | 0.001 | 0.04 | 4.5 |
| 4.6 | 2.45 | 2.33 | 2.38 | -0.08 | 0.02 | 0.03 | 0.01 | 0.01 | 0.00 | 0.00 | 0.00 | 0.00 | 1.545 | 0.002 | 0.10 | 4.6 |
| 4.7 | 2.49 | 2.35 | 2.41 | -0.09 | 0.02 | 0.04 | 0.01 | 0.01 | 0.00 | 0.00 | 0.00 | 0.00 | 1.554 | 0.002 | 0.10 | 4.7 |
| 4.8 | 2.54 | 2.38 | 2.43 | -0.09 | 0.03 | 0.03 | 0.01 | 0.02 | 0.00 | -0.01 | 0.00 | 0.00 | 1.565 | 0.004 | 0.18 | 4.9 |
| 4.9 | 2.61 | 2.40 | 2.47 | -0.10 | 0.03 | 0.03 | 0.02 | 0.02 | 0.00 | 0.00 | 0.00 | 0.00 | 1.579 | 0.004 | 0.21 | 5.0 |
| 5.0 | 2.72 | 2.44 | 2.52 | -0.13 | 0.04 | 0.03 | 0.10 | 0.02 | 0.02 | 0.00 | -0.01 | -0.01 | 1.600 | 0.014 | 0.72 | 5.3 |
| 5.1 | 2.68 | 2.47 | 2.55 | -0.17 | 0.08 | 0.04 | 0.24 | 0.03 | 0.05 | -0.02 | -0.03 | -0.02 | 1.603 | 0.033 | 1.72 | 5.4 |
| 5.2 | 2.68 | 2.54 | 2.59 | -0.21 | 0.14 | 0.03 | 0.18 | 0.03 | 0.06 | -0.04 | 0.01 | -0.02 | 1.614 | 0.028 | 1.46 | 5.5 |
| 5.3 | 2.85 | 2.64 | 2.65 | -0.26 | 0.16 | 0.03 | 0.34 | 0.12 | 0.11 | -0.16 | 0.12 | -0.06 | 1.648 | 0.058 | 3.13 | 6.1 |
| 5.4 | 2.65 | 2.60 | 2.63 | -0.13 | 0.03 | 0.11 | 0.55 | 0.26 | 0.17 | -0.27 | 0.15 | -0.07 | 1.623 | 0.101 | 5.51 | 5.9 |
| 5.5 | 2.54 | 2.55 | 2.67 | -0.04 | 0.05 | 0.15 | 0.40 | 0.24 | 0.16 | -0.19 | 0.06 | -0.02 | 1.611 | 0.083 | 4.61 | 5.6 |
| 5.6 | 2.69 | 2.62 | 2.77 | -0.09 | 0.12 | 0.17 | 0.44 | 0.26 | 0.25 | -0.18 | 0.12 | 0.03 | 1.644 | 0.096 | 5.46 | 6.1 |
| 5.7 | 2.62 | 2.66 | 2.73 | -0.07 | 0.07 | 0.13 | 0.64 | 0.40 | 0.41 | -0.25 | 0.21 | 0.10 | 1.641 | 0.147 | 8.47 | 6.3 |
| 5.8 | 2.43 | 2.55 | 2.62 | 0.01 | 0.00 | 0.08 | 0.70 | 0.58 | 0.44 | -0.29 | 0.22 | 0.07 | 1.602 | 0.178 | 10.47 | 6.0 |
| 5.9 | 2.23 | 2.30 | 2.61 | 0.15 | -0.05 | 0.12 | 0.57 | 0.56 | 0.41 | -0.28 | 0.20 | 0.05 | 1.550 | 0.166 | 9.90 | 5.3 |
| 6.0 | 2.24 | 2.23 | 2.63 | 0.21 | -0.07 | 0.14 | 0.36 | 0.35 | 0.47 | -0.14 | 0.17 | 0.11 | 1.544 | 0.127 | 7.75 | 4.9 |
| 6.1 | 2.36 | 2.32 | 2.54 | 0.17 | -0.09 | 0.09 | 0.27 | 0.24 | 0.52 | -0.03 | 0.17 | 0.16 | 1.556 | 0.111 | 6.85 | 5.0 |
| 6.2 | 2.45 | 2.42 | 2.49 | 0.11 | -0.11 | 0.06 | 0.29 | 0.23 | 0.47 | 0.02 | 0.13 | 0.15 | 1.571 | 0.105 | 6.60 | 5.1 |
| 6.3 | 2.50 | 2.49 | 2.50 | 0.03 | -0.11 | 0.05 | 0.29 | 0.27 | 0.47 | 0.04 | 0.14 | 0.18 | 1.584 | 0.109 | 6.97 | 5.3 |
| 6.4 | 2.57 | 2.51 | 2.45 | -0.03 | -0.16 | -0.03 | 0.34 | 0.31 | 0.46 | -0.02 | 0.09 | 0.20 | 1.589 | 0.117 | 7.57 | 5.4 |
| 6.5 | 2.57 | 2.51 | 2.45 | 0.01 | -0.10 | -0.07 | 0.37 | 0.35 | 0.41 | -0.06 | 0.04 | 0.14 | 1.589 | 0.118 | 7.77 | 5.4 |
| 6.6 | 2.64 | 2.51 | 2.48 | 0.02 | -0.07 | -0.09 | 0.38 | 0.34 | 0.37 | -0.03 | 0.10 | 0.10 | 1.599 | 0.113 | 7.54 | 5.5 |
| 6.7 | 2.70 | 2.57 | 2.55 | -0.03 | -0.12 | -0.08 | 0.47 | 0.33 | 0.35 | -0.02 | 0.10 | 0.05 | 1.618 | 0.118 | 8.01 | 5.8 |
| 6.8 | 2.71 | 2.65 | 2.62 | -0.06 | -0.11 | -0.03 | 0.60 | 0.43 | 0.39 | -0.06 | 0.07 | 0.04 | 1.637 | 0.144 | 9.95 | 6.1 |
| 6.9 | 2.55 | 2.56 | 2.60 | -0.07 | -0.10 | -0.03 | 0.71 | 0.53 | 0.44 | -0.13 | 0.10 | 0.06 | 1.613 | 0.174 | 12.16 | 6.0 |
| 7.0 | 2.42 | 2.54 | 2.64 | -0.02 | -0.12 | -0.05 | 0.58 | 0.47 | 0.39 | -0.18 | 0.08 | 0.04 | 1.599 | 0.150 | 10.62 | 5.7 |
| 7.1 | 2.49 | 2.57 | 2.77 | 0.07 | -0.10 | -0.01 | 0.50 | 0.53 | 0.48 | -0.22 | 0.09 | 0.02 | 1.623 | 0.155 | 11.18 | 6.0 |
| 7.2 | 2.54 | 2.51 | 2.72 | 0.17 | -0.12 | 0.02 | 0.50 | 0.52 | 0.62 | -0.12 | 0.12 | 0.06 | 1.619 | 0.168 | 12.25 | 6.0 |
| 7.3 | 2.58 | 2.55 | 2.65 | 0.12 | -0.17 | 0.00 | 0.53 | 0.50 | 0.64 | -0.04 | 0.13 | 0.09 | 1.620 | 0.171 | 12.66 | 6.0 |
| 7.4 | 2.59 | 2.58 | 2.63 | 0.08 | -0.21 | -0.03 | 0.53 | 0.49 | 0.62 | -0.04 | 0.11 | 0.10 | 1.621 | 0.169 | 12.64 | 6.0 |
| 7.5 | 2.63 | 2.67 | 2.66 | 0.08 | -0.24 | -0.08 | 0.54 | 0.53 | 0.64 | -0.05 | 0.09 | 0.09 | 1.638 | 0.174 | 13.20 | 6.3 |
| 7.6 | 2.66 | 2.68 | 2.63 | 0.10 | -0.27 | -0.09 | 0.54 | 0.67 | 0.69 | -0.05 | 0.05 | 0.02 | 1.641 | 0.193 | 14.84 | 6.4 |
| 7.7 | 2.73 | 2.58 | 2.58 | 0.11 | -0.26 | -0.04 | 0.55 | 0.71 | 0.68 | -0.01 | 0.01 | 0.00 | 1.634 | 0.198 | 15.44 | 6.3 |
| 7.8 | 2.80 | 2.54 | 2.59 | 0.09 | -0.28 | -0.01 | 0.64 | 0.67 | 0.63 | 0.01 | -0.01 | 0.04 | 1.637 | 0.197 | 15.59 | 6.4 |
| 7.9 | 2.75 | 2.56 | 2.63 | 0.07 | -0.29 | -0.05 | 0.73 | 0.62 | 0.60 | 0.05 | -0.05 | 0.08 | 1.639 | 0.198 | 15.84 | 6.4 |
| 8.0 | 2.73 | 2.64 | 2.70 | 0.01 | -0.29 | -0.09 | 0.67 | 0.60 | 0.58 | 0.04 | -0.10 | 0.05 | 1.651 | 0.187 | 15.14 | 6.5 |
| 8.1 | 2.88 | 2.74 | 2.81 | -0.02 | -0.26 | -0.10 | 0.63 | 0.68 | 0.61 | 0.01 | -0.15 | 0.00 | 1.687 | 0.190 | 15.61 | 7.0 |
| 8.2 | 3.06 | 2.73 | 2.88 | -0.04 | -0.24 | -0.07 | 0.80 | 0.80 | 0.74 | -0.01 | -0.17 | -0.05 | 1.715 | 0.227 | 18.85 | 7.6 |
| 8.3 | 3.07 | 2.71 | 2.85 | -0.07 | -0.20 | 0.00 | 1.09 | 0.84 | 0.82 | -0.07 | -0.24 | -0.07 | 1.717 | 0.267 | 22.50 | 7.9 |
| 8.4 | 2.80 | 2.65 | 2.83 | -0.01 | -0.10 | 0.07 | 1.32 | 0.91 | 0.85 | -0.20 | -0.23 | 0.01 | 1.689 | 0.303 | 25.83 | 7.8 |
| 8.5 | 2.53 | 2.59 | 2.86 | 0.15 | -0.06 | 0.02 | 1.12 | 0.81 | 0.82 | -0.19 | -0.17 | 0.10 | 1.654 | 0.276 | 23.80 | 7.2 |
| 8.6 | 2.71 | 2.78 | 3.00 | 0.23 | -0.06 | -0.04 | 0.89 | 0.73 | 0.87 | -0.08 | -0.13 | 0.10 | 1.699 | 0.244 | 21.26 | 7.5 |
| 8.7 | 2.92 | 2.95 | 3.09 | 0.25 | -0.04 | -0.04 | 0.97 | 0.89 | 0.99 | 0.05 | -0.09 | 0.09 | 1.750 | 0.272 | 23.95 | 8.3 |
| 8.8 | 3.04 | 2.98 | 3.16 | 0.14 | -0.06 | -0.08 | 1.13 | 1.10 | 1.21 | 0.22 | 0.05 | 0.17 | 1.779 | 0.323 | 28.79 | 9.1 |
| 8.9 | 3.11 | 3.00 | 3.03 | -0.10 | -0.32 | -0.26 | 1.31 | 1.27 | 1.37 | 0.18 | 0.11 | 0.16 | 1.784 | 0.370 | 33.37 | 9.7 |
| 9.0 | 3.18 | 2.93 | 3.03 | -0.14 | -0.51 | -0.40 | 1.54 | 1.55 | 1.37 | -0.05 | -0.08 | -0.03 | 1.794 | 0.414 | 37.80 | 10.1 |
| 9.1 | 3.14 | 2.67 | 3.21 | 0.04 | -0.63 | -0.29 | 1.97 | 1.73 | 1.53 | -0.17 | -0.40 | -0.30 | 1.801 | 0.484 | 44.63 | 10.8 |
| 9.2 | 2.77 | 2.45 | 3.21 | 0.17 | -0.39 | -0.05 | 2.28 | 1.72 | 2.00 | -0.01 | -0.84 | -0.36 | 1.769 | 0.565 | 52.72 | 11.4 |
| 9.3 | 2.37 | 2.29 | 2.85 | 0.07 | 0.11 | 0.10 | 2.39 | 1.68 | 2.37 | 0.06 | -0.91 | -0.25 | 1.703 | 0.631 | 59.43 | 11.8 |
| 9.4 | 1.95 | 2.22 | 2.37 | 0.08 | 0.41 | 0.14 | 2.23 | 1.62 | 2.52 | 0.03 | -0.66 | -0.19 | 1.615 | 0.656 | 62.53 | 11.5 |
| 9.5 | 1.82 | 2.15 | 1.85 | 0.06 | 0.55 | 0.23 | 2.00 | 1.59 | 2.32 | 0.10 | -0.43 | -0.09 | 1.534 | 0.642 | 61.83 | 10.9 |
| 9.6 | 1.73 | 2.10 | 1.75 | 0.01 | 0.56 | 0.17 | 1.85 | 1.54 | 1.95 | 0.08 | -0.13 | 0.12 | 1.490 | 0.598 | 58.23 | 9.7 |
| 9.7 | 1.72 | 2.09 | 1.79 | 0.01 | 0.39 | -0.08 | 1.66 | 1.51 | 1.82 | 0.08 | 0.06 | 0.12 | 1.477 | 0.563 | 55.31 | 8.7 |
| 9.8 | 1.91 | 2.12 | 1.80 | -0.02 | 0.25 | -0.11 | 1.61 | 1.49 | 1.78 | 0.12 | 0.05 | -0.17 | 1.496 | 0.545 | 54.10 | 8.4 |
| 9.9 | 1.93 | 2.16 | 1.74 | -0.13 | 0.21 | 0.18 | 1.87 | 1.56 | 1.78 | 0.10 | 0.11 | -0.18 | 1.508 | 0.576 | 57.84 | 9.1 |
| 10.0 | 1.57 | 2.14 | 1.69 | -0.12 | 0.04 | 0.19 | 2.03 | 1.76 | 1.81 | -0.03 | 0.11 | 0.05 | 1.482 | 0.630 | 63.85 | 9.8 |
| 10.1 | 1.23 | 1.84 | 1.43 | -0.11 | 0.02 | 0.06 | 1.74 | 1.90 | 1.76 | -0.02 | -0.06 | 0.06 | 1.387 | 0.650 | 66.50 | 9.5 |
| 10.2 | 1.28 | 1.61 | 1.42 | -0.12 | 0.12 | 0.07 | 1.43 | 1.74 | 1.45 | -0.10 | -0.06 | 0.03 | 1.331 | 0.578 | 59.75 | 7.8 |
| 10.3 | 1.39 | 1.56 | 1.57 | -0.06 | 0.11 | 0.07 | 1.35 | 1.63 | 1.46 | -0.18 | 0.01 | 0.06 | 1.345 | 0.550 | 57.40 | 7.3 |
| 10.4 | 1.42 | 1.47 | 1.50 | 0.08 | 0.03 | 0.04 | 1.30 | 1.54 | 1.51 | -0.20 | -0.02 | 0.09 | 1.326 | 0.546 | 57.53 | 7.1 |
| 10.5 | 1.47 | 1.45 | 1.42 | 0.17 | 0.08 | -0.03 | 1.31 | 1.40 | 1.46 | -0.04 | -0.11 | 0.09 | 1.313 | 0.529 | 56.32 | 6.8 |
| 10.6 | 1.37 | 1.49 | 1.31 | 0.07 | 0.19 | -0.05 | 1.33 | 1.34 | 1.37 | 0.04 | -0.08 | 0.02 | 1.289 | 0.522 | 56.11 | 6.6 |
| 10.7 | 1.33 | 1.47 | 1.29 | 0.04 | 0.20 | -0.07 | 1.20 | 1.36 | 1.22 | 0.00 | 0.01 | -0.01 | 1.269 | 0.496 | 53.78 | 6.0 |
| 10.8 | 1.35 | 1.34 | 1.29 | 0.05 | 0.18 | -0.01 | 1.12 | 1.26 | 1.10 | 0.02 | 0.06 | -0.10 | 1.241 | 0.466 | 51.05 | 5.3 |
| 10.9 | 1.39 | 1.44 | 1.38 | 0.02 | 0.16 | 0.08 | 1.04 | 1.07 | 0.94 | 0.03 | 0.10 | -0.05 | 1.252 | 0.406 | 44.81 | 4.4 |
| 11.0 | 1.44 | 1.54 | 1.51 | -0.01 | 0.12 | 0.06 | 1.02 | 1.14 | 0.91 | 0.03 | 0.13 | 0.02 | 1.287 | 0.397 | 44.25 | 4.5 |
| 11.1 | 1.47 | 1.46 | 1.58 | -0.05 | 0.08 | 0.01 | 1.01 | 1.15 | 0.91 | -0.02 | 0.17 | -0.01 | 1.288 | 0.397 | 44.69 | 4.5 |
| 11.2 | 1.43 | 1.47 | 1.66 | 0.01 | 0.00 | 0.06 | 1.01 | 1.04 | 0.94 | -0.06 | 0.18 | -0.07 | 1.292 | 0.386 | 43.79 | 4.4 |
| 11.3 | 1.39 | 1.54 | 1.66 | 0.04 | -0.07 | 0.16 | 0.90 | 1.03 | 0.98 | -0.03 | 0.15 | -0.02 | 1.292 | 0.376 | 43.11 | 4.3 |
| 11.4 | 1.46 | 1.51 | 1.65 | 0.02 | -0.10 | 0.16 | 0.77 | 1.06 | 0.97 | -0.01 | 0.08 | 0.11 | 1.293 | 0.360 | 41.64 | 4.0 |
| 11.5 | 1.60 | 1.49 | 1.68 | 0.01 | -0.10 | 0.06 | 0.70 | 0.99 | 0.95 | -0.03 | 0.05 | 0.17 | 1.306 | 0.336 | 39.22 | 3.9 |
| 11.6 | 1.75 | 1.55 | 1.68 | 0.03 | -0.12 | -0.03 | 0.73 | 0.95 | 0.96 | -0.03 | 0.01 | 0.14 | 1.329 | 0.331 | 38.92 | 4.0 |
| 11.7 | 1.81 | 1.58 | 1.67 | 0.02 | -0.09 | -0.08 | 0.81 | 0.93 | 0.88 | -0.02 | -0.05 | 0.08 | 1.338 | 0.325 | 38.57 | 4.0 |
| 11.8 | 1.86 | 1.63 | 1.80 | 0.03 | -0.05 | -0.06 | 0.83 | 0.91 | 0.81 | -0.04 | -0.06 | 0.02 | 1.364 | 0.311 | 37.22 | 4.1 |
| 11.9 | 1.95 | 1.67 | 1.94 | 0.07 | -0.04 | -0.05 | 0.91 | 0.92 | 0.88 | -0.03 | -0.05 | 0.01 | 1.399 | 0.324 | 39.03 | 4.5 |
| 12.0 | 1.95 | 1.69 | 1.99 | 0.07 | -0.04 | -0.03 | 1.03 | 0.93 | 0.99 | 0.02 | -0.08 | -0.02 | 1.413 | 0.347 | 42.26 | 4.9 |
| 12.1 | 1.90 | 1.75 | 1.97 | 0.04 | 0.02 | 0.00 | 1.09 | 0.92 | 1.08 | 0.04 | -0.10 | -0.03 | 1.416 | 0.363 | 44.54 | 5.1 |
| 12.2 | 1.87 | 1.81 | 1.96 | 0.01 | 0.06 | 0.01 | 1.10 | 0.98 | 1.14 | 0.03 | -0.04 | -0.02 | 1.421 | 0.376 | 46.53 | 5.3 |
| 12.3 | 1.86 | 1.81 | 1.92 | 0.01 | 0.02 | 0.02 | 1.10 | 1.03 | 1.16 | 0.01 | -0.02 | -0.01 | 1.419 | 0.387 | 48.19 | 5.4 |
| 12.4 | 1.90 | 1.83 | 1.93 | 0.03 | 0.02 | 0.02 | 1.11 | 1.06 | 1.15 | 0.02 | -0.03 | -0.01 | 1.428 | 0.387 | 48.65 | 5.5 |
| 12.5 | 1.92 | 1.84 | 1.99 | 0.00 | 0.05 | 0.01 | 1.19 | 1.13 | 1.19 | 0.05 | -0.03 | -0.03 | 1.443 | 0.405 | 51.32 | 5.9 |
| 12.6 | 1.87 | 1.83 | 2.01 | -0.04 | 0.06 | 0.05 | 1.23 | 1.16 | 1.28 | 0.02 | 0.01 | -0.04 | 1.444 | 0.424 | 54.11 | 6.1 |
| 12.7 | 1.89 | 1.87 | 1.98 | -0.03 | 0.01 | 0.07 | 1.22 | 1.22 | 1.37 | -0.03 | 0.03 | -0.02 | 1.450 | 0.438 | 56.37 | 6.4 |
| 12.8 | 1.92 | 1.83 | 1.96 | -0.01 | -0.01 | 0.08 | 1.29 | 1.34 | 1.43 | -0.03 | 0.00 | -0.01 | 1.456 | 0.464 | 60.24 | 6.8 |
| 12.9 | 1.94 | 1.72 | 1.91 | 0.02 | -0.02 | 0.09 | 1.35 | 1.39 | 1.51 | -0.03 | -0.01 | 0.00 | 1.447 | 0.489 | 63.98 | 7.1 |
| 13.0 | 1.97 | 1.69 | 1.85 | 0.03 | -0.02 | 0.12 | 1.48 | 1.38 | 1.56 | 0.00 | -0.05 | 0.01 | 1.447 | 0.509 | 67.09 | 7.4 |
| 13.5 | 1.37 | 1.34 | 1.38 | 0.00 | -0.01 | 0.01 | 1.63 | 1.41 | 1.71 | 0.00 | 0.03 | 0.11 | 1.313 | 0.602 | 82.44 | 8.1 |
| 14.0 | 1.10 | 1.17 | 1.06 | 0.00 | 0.12 | -0.06 | 1.38 | 1.23 | 1.42 | 0.00 | -0.08 | 0.16 | 1.193 | 0.562 | 79.81 | 7.0 |
| 14.5 | 0.92 | 1.17 | 0.99 | 0.00 | 0.06 | -0.08 | 1.17 | 1.02 | 1.22 | 0.01 | 0.10 | 0.03 | 1.131 | 0.501 | 73.69 | 5.7 |
| 15.0 | 1.09 | 1.20 | 1.14 | 0.00 | -0.05 | 0.02 | 0.98 | 0.97 | 1.08 | -0.05 | 0.07 | -0.03 | 1.156 | 0.436 | 66.35 | 4.5 |
| 15.5 | 1.18 | 1.13 | 1.13 | 0.04 | -0.06 | -0.02 | 0.95 | 0.97 | 1.08 | -0.04 | 0.03 | 0.07 | 1.155 | 0.433 | 68.04 | 4.4 |
| 16.0 | 1.15 | 1.18 | 1.09 | 0.06 | -0.03 | -0.05 | 0.96 | 0.89 | 1.02 | 0.02 | 0.00 | 0.04 | 1.148 | 0.418 | 67.72 | 4.1 |
| 16.5 | 1.18 | 1.25 | 1.08 | 0.01 | 0.01 | -0.03 | 0.87 | 0.81 | 0.95 | 0.01 | 0.01 | 0.03 | 1.146 | 0.382 | 63.82 | 3.6 |
| 17.0 | 1.33 | 1.20 | 1.19 | 0.06 | 0.11 | -0.10 | 1.22 | 1.48 | 1.24 | -0.09 | 0.35 | 0.11 | 1.233 | 0.532 | 91.60 | 6.4 |
| 17.5 | 1.18 | 1.09 | 1.05 | 0.04 | -0.09 | -0.07 | 0.78 | 0.81 | 0.78 | 0.04 | -0.04 | 0.01 | 1.111 | 0.355 | 62.94 | 3.1 |
| 18.0 | 1.23 | 1.18 | 1.10 | 0.04 | -0.03 | -0.06 | 0.84 | 0.80 | 0.81 | 0.04 | -0.07 | 0.01 | 1.139 | 0.358 | 65.25 | 3.2 |
| 18.5 | 1.22 | 1.19 | 1.14 | 0.00 | -0.03 | -0.06 | 0.89 | 0.84 | 0.83 | 0.02 | -0.02 | -0.01 | 1.150 | 0.371 | 69.64 | 3.4 |
| 19.0 | 1.25 | 1.18 | 1.24 | 0.00 | -0.07 | -0.06 | 0.89 | 0.82 | 0.85 | 0.00 | -0.04 | -0.01 | 1.164 | 0.367 | 70.65 | 3.4 |
| 19.5 | 1.28 | 1.24 | 1.24 | 0.00 | -0.09 | -0.04 | 0.91 | 0.83 | 0.95 | 0.03 | -0.09 | 0.00 | 1.180 | 0.379 | 74.97 | 3.6 |
| 20.0 | 1.24 | 1.24 | 1.14 | 0.03 | -0.02 | -0.03 | 1.01 | 0.89 | 0.97 | 0.02 | -0.10 | -0.02 | 1.172 | 0.408 | 82.75 | 4.0 |
| 20.5 | 1.19 | 1.22 | 1.11 | 0.03 | -0.03 | -0.04 | 1.06 | 1.00 | 1.01 | 0.02 | -0.13 | -0.05 | 1.168 | 0.438 | 90.99 | 4.5 |
| 21.0 | 1.11 | 1.14 | 1.05 | 0.00 | 0.05 | 0.00 | 1.08 | 0.97 | 0.96 | 0.03 | -0.11 | -0.05 | 1.138 | 0.441 | 93.94 | 4.5 |
| 21.5 | 1.06 | 1.17 | 1.11 | 0.03 | 0.06 | 0.01 | 1.07 | 1.03 | 1.04 | 0.09 | -0.03 | 0.02 | 1.149 | 0.455 | 99.16 | 4.8 |
| 22.0 | 0.97 | 1.03 | 0.96 | -0.03 | 0.06 | 0.00 | 1.03 | 1.07 | 1.00 | -0.01 | -0.07 | -0.02 | 1.099 | 0.470 | 104.79 | 5.0 |
| 22.5 | 0.89 | 0.98 | 0.89 | 0.02 | 0.07 | -0.02 | 0.98 | 1.00 | 0.94 | 0.03 | -0.02 | 0.03 | 1.062 | 0.458 | 104.48 | 4.8 |
| 23.0 | 0.87 | 0.92 | 0.90 | -0.01 | 0.06 | -0.05 | 0.98 | 0.95 | 0.95 | 0.02 | 0.00 | 0.00 | 1.051 | 0.456 | 106.30 | 4.8 |
| 23.5 | 0.86 | 0.86 | 0.79 | -0.05 | 0.06 | -0.02 | 0.98 | 0.98 | 0.94 | 0.01 | -0.01 | -0.04 | 1.029 | 0.470 | 112.05 | 5.2 |
| 24.0 | 0.78 | 0.84 | 0.77 | 0.01 | 0.02 | -0.03 | 0.94 | 0.93 | 0.85 | 0.02 | 0.02 | -0.03 | 1.000 | 0.453 | 110.29 | 4.9 |
| 24.5 | 0.75 | 0.80 | 0.81 | 0.00 | 0.03 | -0.02 | 0.87 | 0.83 | 0.82 | -0.01 | 0.02 | -0.02 | 0.984 | 0.427 | 105.93 | 4.4 |
| 25.0 | 0.76 | 0.82 | 0.78 | 0.02 | 0.01 | -0.02 | 0.84 | 0.79 | 0.84 | 0.03 | 0.03 | -0.05 | 0.981 | 0.419 | 106.18 | 4.3 |

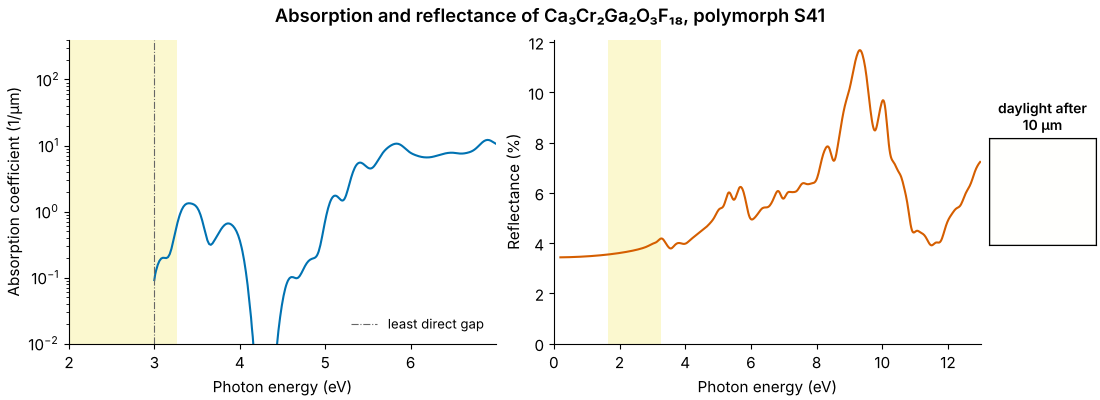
The absorption coefficient of the mean permittivity (left), and the reflectance face on as a mean over polarisations, smoothed by 0.05 eV (middle), moved up by 1.51 eV to HSE06's gap. Yellow marks the visible range. The square is the colour of daylight after 10 µm of the crystal, with no loss to reflection.

Daylight that has passed 10 µm of the crystal has the CIELAB coordinates L* 100, a* -1, b* 1, which is colourless. With no shift it has L* 38, a* 73, b* -98, which is dark violet. Daylight and the eye are the CIE's standards, D65 and the observer of 1931. Excitons, which are left out, absorb below the gap, and so could colour it.

These are the most prominent peaks of the mean ε₂ between bands below 13 eV, after smoothing by 0.1 eV. The shares are those of the transitions within 0.25 eV of each, by the shells on which they start and end.

| Energy (eV) | ε₂ | Largest shares |
| --- | --- | --- |
| 5.82 | 0.51 | F p → Cr d 57% and F p → O p 25% |
| 9.34 | 2.08 | F p → Cr d 47%, F p → O p 16% and F p → F p 9% |

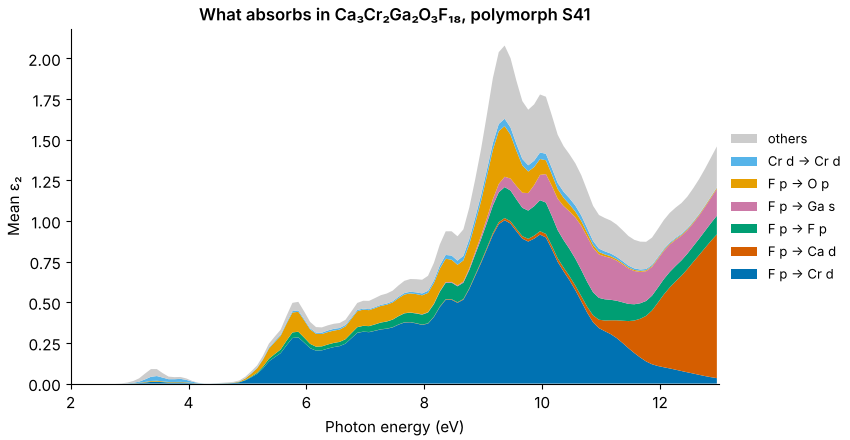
The mean ε₂, moved up by 1.51 eV to HSE06's gap, smoothed by 0.1 eV and split by the shells on which its transitions start and end. The shares are those at the coarser mesh's points, by the states' weights in the atoms' spheres.

#### Energy loss and films

A fast electron loses energy in proportion to −Im(1/ε), which peaks at a plasmon, where ε₁ passes through zero. A peak at which ε₁ stays far from zero comes from transitions between bands, and the main plasmon can lie above the range shown. Local fields, which are left out, move such peaks, and transitions above 30 eV count here only by their static part. The curve is highest near the end of its range, and isn't reliable there, since local fields can damp such a rise strongly and the calculated bands are running out.

A free-standing film of thickness d passes the share |(1 − r²) e^(iδ) / (1 − r² e^(2iδ))|² of the light, with r = (√ε − 1)/(√ε + 1) and δ = 2π √ε d/λ. The table gives it in %, for the mean permittivity.

| Wavelength (nm) | 50 nm | 200 nm | 1000 nm |
| --- | --- | --- | --- |
| 193 | 64.5 | 19.2 | 0.0 |
| 248 | 81.4 | 71.8 | 45.7 |
| 355 | 81.8 | 71.4 | 28.0 |
| 405 | 86.4 | 82.4 | 72.7 |
| 486 | 90.3 | 93.9 | 98.8 |
| 589 | 92.8 | 100.0 | 100.0 |
| 656 | 93.9 | 98.4 | 86.7 |
| 1064 | 97.5 | 87.2 | 92.7 |
| 1550 | 98.8 | 88.7 | 98.0 |
| 2500 | 99.5 | 93.8 | 96.5 |

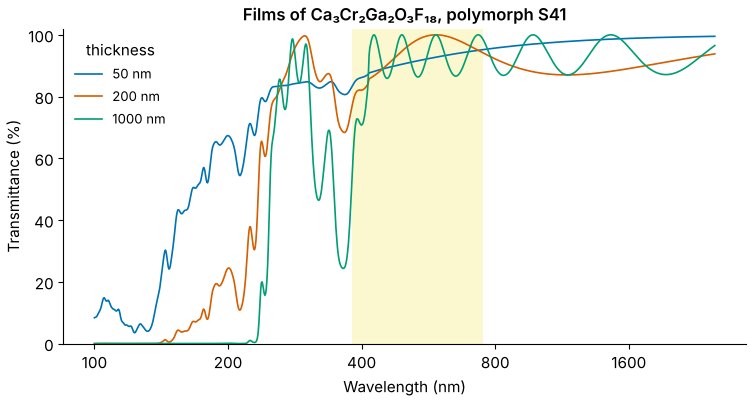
The transmittance of free-standing films of fine grains, with their interference fringes, moved up by 1.51 eV to HSE06's gap. Yellow marks the visible range.

#### Refractive index

Under the gap the principal indices are the roots of the tensor's eigenvalues, and the birefringence is the greatest less the least. The lattice's part, which lowers the index in the infrared, is left out.

| Wavelength (nm) | Least | Middle | Greatest | Mean | Birefringence |
| --- | --- | --- | --- | --- | --- |
| 486 | 1.455 | 1.482 | 1.501 | 1.480 | 0.046 |
| 589 | 1.448 | 1.473 | 1.490 | 1.470 | 0.042 |
| 656 | 1.445 | 1.470 | 1.486 | 1.467 | 0.041 |
| 1064 | 1.438 | 1.462 | 1.476 | 1.459 | 0.038 |
| 1550 | 1.436 | 1.460 | 1.474 | 1.457 | 0.037 |
| 2500 | 1.435 | 1.459 | 1.472 | 1.455 | 0.037 |
| 5000 | 1.435 | 1.458 | 1.472 | 1.455 | 0.037 |

The Abbe number is (n₅₈₉ − 1)/(n₄₈₆ − n₆₅₆) = 0.4703/0.01262 = 37. Infrared phonons and excitons, which are missing, would both lower it.

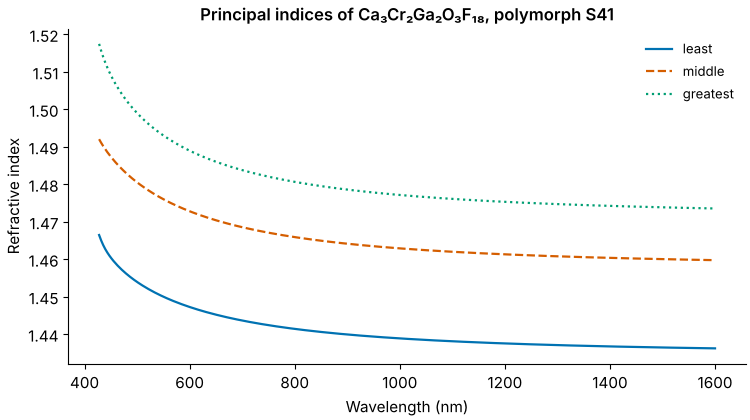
The three principal refractive indices where the crystal doesn't absorb by direct transitions, moved up by 1.51 eV to HSE06's gap. The lattice's part is left out.

Up to 2.25 eV the mean permittivity fits Sellmeier's form n² = 1.7625 + 0.3535 λ²/(λ² − 0.04008), with λ in µm, and misses by 3.3e-05 as a root mean square. From it come the group index, n − λ dn/dλ, and the dispersion of the group velocity, λ³/(2πc²) d²n/dλ². The lattice's part, which turns the dispersion negative in the infrared, is left out.

| Wavelength (nm) | Index | Group index | Dispersion (fs²/mm) |
| --- | --- | --- | --- |
| 589 | 1.470 | 1.506 | 130 |
| 656 | 1.467 | 1.494 | 108 |
| 1064 | 1.459 | 1.468 | 55 |
| 1550 | 1.457 | 1.461 | 35 |
| 2500 | 1.455 | 1.457 | 21 |

#### As a solar absorber

A film of thickness d with a mirror behind it absorbs the share 1 − exp(−2αd) of each energy in the standard spectrum AM1.5G (ASTM G173, 1000 W/m²), which gives its short-circuit current J. Its dark current is taken as the emission of a perfect absorber with its gap of 2.9819 eV, without spin–orbit coupling, at 300 K: J₀ = 2πq (kT)³ (x² + 2x + 2) exp(−x)/(h³c²) = 2.98e-44 mA/cm², with q the electron's charge and x the gap over kT. So a weak edge lowers the current, and isn't allowed to raise the open-circuit voltage, V = kT ln(J/J₀ + 1)/q. The efficiency is the greatest power on the diode's curve, J × V × the fill factor, over the sunlight's. All the sunlight above the gap would give 2.0 mA/cm² and 4.8%, which is Shockley and Queisser's limit. Defects, reflection and transport are left out.

| Thickness (nm) | J (mA/cm²) | Share of the light above the gap (%) | V (V) | Fill factor | Efficiency (%) |
| --- | --- | --- | --- | --- | --- |
| 50 | 0.10 | 5 | 2.530 | 0.943 | 0.2 |
| 100 | 0.18 | 9 | 2.547 | 0.944 | 0.4 |
| 200 | 0.34 | 17 | 2.563 | 0.944 | 0.8 |
| 500 | 0.69 | 35 | 2.581 | 0.944 | 1.7 |
| 1000 | 1.03 | 53 | 2.592 | 0.945 | 2.5 |
| 2000 | 1.37 | 70 | 2.599 | 0.945 | 3.4 |
| 5000 | 1.71 | 87 | 2.605 | 0.945 | 4.2 |

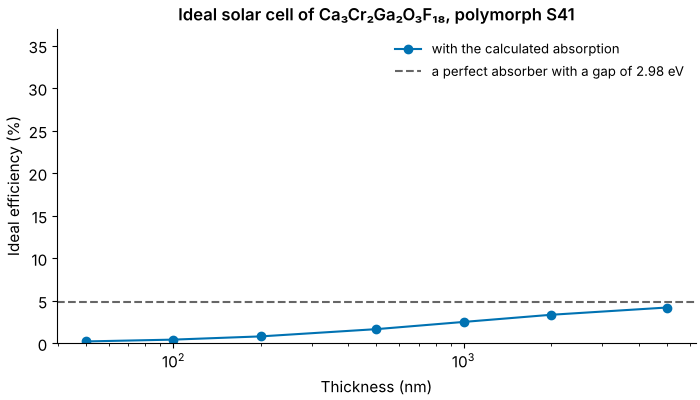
An ideal solar cell's efficiency against the film's thickness, with two passes of the light and a perfect absorber's dark current.

#### Error bars

Each value was found again from the coarser mesh's spectrum, and with the gap raised by its own error bar. Its error bar is the root of the sum of the two changes' squares. That covers the sampling of the Brillouin zone alone, and not along a₃, where both meshes have the same count. The last column has each value with r²SCAN+rVV10+U's own gap, and so shows how much it hangs on the functional. Neither covers excitons, local fields or the lattice's motion.

|  | Finer mesh | Coarser mesh | Gap raised by its error bar | ± | With no shift |
| --- | --- | --- | --- | --- | --- |
| Mean electronic permittivity after the shift | 2.116 | 2.116 | 2.112 | 0.004 | 2.279 |
| Least principal permittivity | 2.058 | 2.058 | 2.055 | 0.003 | 2.203 |
| Greatest principal permittivity | 2.165 | 2.166 | 2.161 | 0.004 | 2.345 |
| Mean index at 589 nm | 1.4703 | 1.4704 | 1.4688 | 0.0015 | – |
| Birefringence at 589 nm without local fields | 0.0420 | 0.0422 | 0.0416 | 0.0004 | – |
| Abbe number | 37.3 | 37.2 | 38.2 | 0.9 | – |
| Energy at which absorption first reaches 1 per µm (eV) | 3.311 | 3.310 | 3.349 | 0.038 | 3.549 |
| Absorption 0.5 eV above the least direct gap (1/µm) | 1.15 | 1.16 | 1.17 | 0.01 | 0.64 |
| Absorption 1 eV above the least direct gap (1/µm) | 0.37 | 0.38 | 0.37 | 0.01 | 0.23 |
| Ideal solar efficiency of a 500 nm film (%) | 1.67 | 1.67 | 1.54 | 0.13 | 7.01 |
| Ideal solar efficiency of a 2 µm film (%) | 3.36 | 3.35 | 3.06 | 0.30 | 17.06 |
| Solar limit of a perfect absorber with the same gap (%) | 4.83 | 4.83 | 4.36 | 0.47 | 32.48 |
| Reflectance at 589 nm (%) | 3.63 | 3.63 | 3.61 | 0.02 | 4.22 |

The error bar of HSE06's gaps is the 0.0391 eV between its two meshes, and covers the mesh alone.

#### Limits

The shift rests on HSE06. Another hybrid can give another gap, which the error bars don't cover.

Local fields differ between the axes, so they can change the birefringence by far more than its error bar here. A self-consistent response to a field includes them, and this spectrum doesn't.

Gaussians at a few k-points give the absorption just above the edge as separate bumps, and what they spill under the least direct gap is cut from ε₂ but kept in ε₁. So the onset and any thin film's efficiency are rough.

Transitions within an open shell (d–d or f–f), which are weak but can set a crystal's colour, aren't described by independent electrons. Nor are the multiplets and the pull of a hole left in such a shell, so an edge that starts on one is rough.



Further known sources of error: the limited number of empty bands.

## Carrier masses of Ca3Cr2Ga2O3F18 (S41)

The bands are VASP's, in r²SCAN, with a Hubbard U where the polymorph has one.

The values are those of state S41, which stands for the polymorph.

### The bands

The cell, in Å, is the one relaxed in r²SCAN+rVV10, with 56 atoms. Tensors below are in its Cartesian frame, directions in square brackets are the nearest short multiples of its vectors, within 8°, and k-points are fractions of its reciprocal vectors.

```
    6.8787     0.0000     0.0000
    2.8821     6.6555     0.0000
    1.9728     3.0541    16.6049
```

The density was found in r²SCAN+U without spin–orbit coupling, in VASP, with plane waves to 500 eV on a 4×4×2 mesh. rVV10, which serves the forces, is left out. U − J is 2.2 eV on Cr d, as fixed by matching HSE06's moment in this compound. The moments were started parallel, as in the lowest of the calculated orders, and the cell ended with 12.0 μB. That state is kept at every temperature. That parts the two spins' edges by over 1.2 eV for holes and 1019 meV for electrons. Once heat disorders the moments both spins would count alike, which can double a band's effective density of states and add up to (k/e) ln 2 to the size of its Seebeck coefficient.

VASP printed these iterations, with the energy, its change and the residuals:

```
       N       E                     dE             d eps       ncg     rms          rms(c)
DAV:   1     0.105748818280E+05    0.10575E+05   -0.20396E+05 24195   0.187E+03
DAV:   2     0.167793308928E+04   -0.88969E+04   -0.85843E+04 28290   0.917E+02
DAV:   3    -0.391959809044E+03   -0.20699E+04   -0.19248E+04 42090   0.488E+02
DAV:   4    -0.710605932818E+03   -0.31865E+03   -0.30923E+03 45600   0.236E+02
DAV:   5    -0.740068127790E+03   -0.29462E+02   -0.28286E+02 45600   0.836E+01
DAV:   6    -0.744228216825E+03   -0.41601E+01   -0.40750E+01 45600   0.249E+01    0.786E+01
DAV:   7    -0.507900868806E+03    0.23633E+03   -0.32099E+02 40620   0.847E+01    0.464E+01
DAV:   8    -0.498728923274E+03    0.91719E+01   -0.57098E+01 42690   0.467E+01    0.446E+01
DAV:   9    -0.491699522499E+03    0.70294E+01   -0.38406E+01 42435   0.230E+01    0.340E+01
DAV:  10    -0.493959542674E+03   -0.22600E+01   -0.43873E+00 44520   0.135E+01    0.281E+01
DAV:  11    -0.495742607091E+03   -0.17831E+01   -0.90006E+00 40290   0.189E+01    0.158E+01
DAV:  12    -0.495909419637E+03   -0.16681E+00   -0.54461E+00 43350   0.139E+01    0.109E+01
DAV:  13    -0.496345071103E+03   -0.43565E+00   -0.26377E+00 42720   0.184E+01    0.360E+00
DAV:  14    -0.496398851400E+03   -0.53780E-01   -0.34022E-01 43965   0.395E+00    0.207E+00
DAV:  15    -0.496411733544E+03   -0.12882E-01   -0.83808E-02 42645   0.340E+00    0.963E-01
DAV:  16    -0.496413806970E+03   -0.20734E-02   -0.20425E-02 43290   0.719E-01    0.829E-01
DAV:  17    -0.496414357645E+03   -0.55067E-03   -0.72759E-03 42810   0.697E-01    0.571E-01
DAV:  18    -0.496411638333E+03    0.27193E-02   -0.88015E-03 42450   0.886E-01    0.274E-01
DAV:  19    -0.496411543017E+03    0.95316E-04   -0.43308E-03 42840   0.416E-01    0.189E-01
DAV:  20    -0.496410994644E+03    0.54837E-03   -0.13108E-03 38730   0.237E-01    0.187E-01
DAV:  21    -0.496410472827E+03    0.52182E-03   -0.28086E-04 23160   0.185E-01    0.146E-01
DAV:  22    -0.496409262371E+03    0.12105E-02   -0.64722E-04 31410   0.365E-01    0.756E-02
DAV:  23    -0.496409575022E+03   -0.31265E-03   -0.88193E-04 31920   0.152E-01    0.517E-02
DAV:  24    -0.496409131847E+03    0.44317E-03   -0.54348E-05 17700   0.209E-01    0.449E-02
DAV:  25    -0.496409065032E+03    0.66815E-04   -0.11495E-04 18555   0.132E-01    0.404E-02
DAV:  26    -0.496408870225E+03    0.19481E-03   -0.11578E-04 18690   0.194E-01    0.692E-02
DAV:  27    -0.496409018083E+03   -0.14786E-03   -0.70839E-04 27675   0.105E-01    0.378E-02
DAV:  28    -0.496409048776E+03   -0.30693E-04   -0.82639E-05 17700   0.810E-02    0.282E-02
DAV:  29    -0.496409048067E+03    0.70870E-06   -0.37173E-05 17700   0.617E-02
   1 F= -.49640905E+03 E0= -.49640905E+03  d E =-.247584E-17  mag=    12.0007
```

Transport needs the bands' slopes within a few kT of each edge, which a uniform mesh smooths over where a valley is narrow. So the levels were found on an 8×6×4 mesh. No band bends sharply enough near an edge to need a finer spacing there. The mesh has 100 distinct k-points. 10 valence and 8 conduction levels come within 1.2 eV of the edges, and BoltzTraP2 fitted each by a Fourier series that reaches 123 Å in real space. The density, the levels and the fit took 9101 s on 60 CPUs (AMD EPYC).

These are the levels in eV that VASP returned at those k-points, beginning with the nearest to either edge. V1 is the highest valence level and C1 the lowest conduction level.

| k | V3 | V2 | V1 | C1 | C2 | C3 |
| --- | --- | --- | --- | --- | --- | --- |
| (0.5, 0, 0) | 0.4716 | 0.6950 | 0.7657 | 2.2543 | 2.2592 | 2.3134 |
| (0, 0.5, 0) | 0.4708 | 0.6988 | 0.7487 | 2.2340 | 2.2776 | 2.3099 |
| (0, 0.5, 0.25) | 0.4708 | 0.6987 | 0.7487 | 2.2340 | 2.2776 | 2.3098 |
| (0, 0.5, 0.5) | 0.4707 | 0.6987 | 0.7486 | 2.2340 | 2.2776 | 2.3099 |
| (0.5, 0, 0.25) | 0.4715 | 0.6949 | 0.7656 | 2.2543 | 2.2592 | 2.3133 |
| (0.5, 0, 0.5) | 0.4714 | 0.6948 | 0.7656 | 2.2543 | 2.2592 | 2.3133 |
| (0.5, 0.167, 0) | 0.4696 | 0.6942 | 0.7652 | 2.2545 | 2.2589 | 2.3121 |
| (0.5, 0.167, −0.25) | 0.4695 | 0.6942 | 0.7651 | 2.2545 | 2.2589 | 2.3121 |
| (0.5, 0.167, 0.25) | 0.4695 | 0.6941 | 0.7650 | 2.2544 | 2.2589 | 2.3121 |
| (0.5, 0.167, 0.5) | 0.4695 | 0.6942 | 0.7650 | 2.2545 | 2.2590 | 2.3121 |
| (0.5, 0.333, 0) | 0.4654 | 0.6929 | 0.7642 | 2.2504 | 2.2629 | 2.3096 |
| (0.5, 0.333, 0.25) | 0.4654 | 0.6929 | 0.7642 | 2.2504 | 2.2628 | 2.3096 |
| (0.5, 0.333, 0.5) | 0.4654 | 0.6929 | 0.7641 | 2.2504 | 2.2629 | 2.3097 |
| (0.5, 0.333, −0.25) | 0.4654 | 0.6929 | 0.7641 | 2.2504 | 2.2628 | 2.3096 |
| (0.5, 0.5, 0.5) | 0.4635 | 0.6923 | 0.7637 | 2.2481 | 2.2651 | 2.3084 |
| (0.5, 0.5, 0) | 0.4635 | 0.6923 | 0.7636 | 2.2481 | 2.2652 | 2.3083 |
| (0.5, 0.5, 0.25) | 0.4635 | 0.6923 | 0.7636 | 2.2481 | 2.2652 | 2.3084 |
| (0.125, 0.5, 0) | 0.4696 | 0.6977 | 0.7509 | 2.2362 | 2.2757 | 2.3096 |
| (0.125, 0.5, 0.25) | 0.4697 | 0.6977 | 0.7509 | 2.2363 | 2.2757 | 2.3096 |
| (0.125, 0.5, 0.5) | 0.4697 | 0.6977 | 0.7510 | 2.2363 | 2.2757 | 2.3096 |
| (0.125, 0.5, −0.25) | 0.4697 | 0.6977 | 0.7509 | 2.2363 | 2.2757 | 2.3096 |
| (0.375, 0, 0) | 0.4708 | 0.6951 | 0.7632 | 2.2557 | 2.2589 | 2.3131 |
| (0.375, 0, −0.25) | 0.4708 | 0.6951 | 0.7632 | 2.2557 | 2.2589 | 2.3131 |
| (0.375, 0, 0.25) | 0.4707 | 0.6951 | 0.7631 | 2.2557 | 2.2590 | 2.3131 |
| (0.375, 0, 0.5) | 0.4708 | 0.6951 | 0.7631 | 2.2557 | 2.2589 | 2.3131 |
| (0, 0.333, 0) | 0.4699 | 0.6985 | 0.7487 | 2.2367 | 2.2773 | 2.3103 |
| (0, 0.333, 0.25) | 0.4699 | 0.6985 | 0.7487 | 2.2367 | 2.2773 | 2.3103 |
| (0, 0.333, 0.5) | 0.4700 | 0.6984 | 0.7487 | 2.2367 | 2.2773 | 2.3103 |
| (0, 0.333, −0.25) | 0.4700 | 0.6984 | 0.7487 | 2.2367 | 2.2773 | 2.3102 |
| (0.375, 0.167, 0.25) | 0.4668 | 0.6941 | 0.7629 | 2.2531 | 2.2624 | 2.3116 |
| (0.375, 0.167, 0) | 0.4668 | 0.6941 | 0.7628 | 2.2531 | 2.2624 | 2.3115 |
| (0.375, 0.167, 0.5) | 0.4668 | 0.6941 | 0.7628 | 2.2530 | 2.2624 | 2.3115 |
| (0.375, 0.167, −0.25) | 0.4667 | 0.6940 | 0.7628 | 2.2530 | 2.2623 | 2.3115 |
| (0.375, −0.167, 0) | 0.4713 | 0.6952 | 0.7627 | 2.2538 | 2.2591 | 2.3125 |
| (0.375, −0.167, 0.25) | 0.4713 | 0.6952 | 0.7627 | 2.2538 | 2.2592 | 2.3125 |
| (0.375, −0.167, −0.25) | 0.4713 | 0.6951 | 0.7627 | 2.2538 | 2.2591 | 2.3124 |
| (0.375, −0.167, 0.5) | 0.4712 | 0.6951 | 0.7626 | 2.2538 | 2.2591 | 2.3124 |
| (0.375, 0.333, 0.5) | 0.4636 | 0.6931 | 0.7620 | 2.2484 | 2.2663 | 2.3093 |
| (0.375, 0.333, 0) | 0.4636 | 0.6931 | 0.7619 | 2.2484 | 2.2664 | 2.3092 |
| (0.375, 0.333, 0.25) | 0.4635 | 0.6931 | 0.7619 | 2.2484 | 2.2664 | 2.3093 |
| (0.375, 0.333, −0.25) | 0.4635 | 0.6931 | 0.7619 | 2.2483 | 2.2663 | 2.3092 |
| (0.375, −0.333, 0) | 0.4683 | 0.6941 | 0.7618 | 2.2490 | 2.2632 | 2.3102 |
| (0.375, −0.333, 0.25) | 0.4682 | 0.6941 | 0.7618 | 2.2490 | 2.2632 | 2.3102 |
| (0.375, −0.333, 0.5) | 0.4682 | 0.6941 | 0.7618 | 2.2490 | 2.2632 | 2.3102 |
| (0.375, −0.333, −0.25) | 0.4682 | 0.6941 | 0.7618 | 2.2490 | 2.2631 | 2.3102 |
| (0.375, 0.5, 0.5) | 0.4646 | 0.6932 | 0.7615 | 2.2464 | 2.2668 | 2.3086 |
| (0.375, 0.5, −0.25) | 0.4646 | 0.6932 | 0.7615 | 2.2464 | 2.2668 | 2.3086 |
| (0.375, 0.5, 0) | 0.4645 | 0.6932 | 0.7614 | 2.2463 | 2.2668 | 2.3086 |
| (0.375, 0.5, 0.25) | 0.4646 | 0.6932 | 0.7614 | 2.2464 | 2.2668 | 2.3086 |
| (0.125, −0.333, 0) | 0.4713 | 0.6980 | 0.7510 | 2.2388 | 2.2738 | 2.3106 |
| (0.125, −0.333, 0.25) | 0.4712 | 0.6980 | 0.7511 | 2.2388 | 2.2738 | 2.3107 |
| (0.125, −0.333, 0.5) | 0.4712 | 0.6979 | 0.7510 | 2.2388 | 2.2738 | 2.3106 |
| (0.125, −0.333, −0.25) | 0.4712 | 0.6979 | 0.7510 | 2.2388 | 2.2738 | 2.3106 |
| (0.125, 0.333, 0) | 0.4670 | 0.6971 | 0.7511 | 2.2389 | 2.2764 | 2.3097 |
| (0.125, 0.333, −0.25) | 0.4670 | 0.6971 | 0.7510 | 2.2389 | 2.2764 | 2.3097 |
| (0.125, 0.333, 0.25) | 0.4671 | 0.6971 | 0.7511 | 2.2390 | 2.2764 | 2.3097 |
| (0.125, 0.333, 0.5) | 0.4671 | 0.6971 | 0.7511 | 2.2390 | 2.2764 | 2.3098 |
| (0.25, 0.5, 0.25) | 0.4671 | 0.6953 | 0.7562 | 2.2415 | 2.2712 | 2.3091 |
| (0.25, 0.5, 0.5) | 0.4672 | 0.6953 | 0.7563 | 2.2415 | 2.2712 | 2.3091 |
| (0.25, 0.5, 0) | 0.4672 | 0.6954 | 0.7563 | 2.2416 | 2.2712 | 2.3091 |
| (0.25, 0.5, −0.25) | 0.4672 | 0.6953 | 0.7563 | 2.2416 | 2.2712 | 2.3091 |
| (0, 0.167, 0) | 0.4675 | 0.6978 | 0.7487 | 2.2422 | 2.2763 | 2.3112 |
| (0, 0.167, 0.5) | 0.4675 | 0.6979 | 0.7487 | 2.2422 | 2.2764 | 2.3112 |
| (0.25, 0, 0) | 0.4689 | 0.6958 | 0.7574 | 2.2518 | 2.2654 | 2.3126 |
| (0.25, 0, 0.25) | 0.4689 | 0.6958 | 0.7574 | 2.2518 | 2.2654 | 2.3125 |
| (0.25, 0, −0.25) | 0.4689 | 0.6958 | 0.7574 | 2.2518 | 2.2655 | 2.3125 |
| (0, 0.167, 0.25) | 0.4675 | 0.6979 | 0.7487 | 2.2423 | 2.2764 | 2.3113 |
| (0, 0.167, −0.25) | 0.4674 | 0.6978 | 0.7487 | 2.2423 | 2.2763 | 2.3112 |
| (0.25, 0, 0.5) | 0.4689 | 0.6957 | 0.7573 | 2.2517 | 2.2654 | 2.3124 |
| (0.25, 0.167, 0) | 0.4647 | 0.6951 | 0.7572 | 2.2489 | 2.2691 | 2.3110 |
| (0.25, 0.167, 0.5) | 0.4647 | 0.6950 | 0.7572 | 2.2489 | 2.2690 | 2.3109 |
| (0.25, 0.167, −0.25) | 0.4647 | 0.6950 | 0.7572 | 2.2488 | 2.2690 | 2.3110 |
| (0.25, 0.167, 0.25) | 0.4647 | 0.6950 | 0.7571 | 2.2489 | 2.2690 | 2.3110 |
| (0.25, −0.167, 0) | 0.4716 | 0.6964 | 0.7571 | 2.2491 | 2.2652 | 2.3123 |
| (0.25, −0.167, 0.25) | 0.4716 | 0.6964 | 0.7571 | 2.2491 | 2.2652 | 2.3123 |
| (0.25, −0.167, 0.5) | 0.4716 | 0.6963 | 0.7570 | 2.2491 | 2.2651 | 2.3123 |
| (0.25, −0.167, −0.25) | 0.4716 | 0.6963 | 0.7570 | 2.2491 | 2.2651 | 2.3123 |
| (0.25, 0.333, 0) | 0.4643 | 0.6949 | 0.7567 | 2.2439 | 2.2719 | 2.3093 |
| (0.25, 0.333, 0.25) | 0.4643 | 0.6948 | 0.7566 | 2.2438 | 2.2718 | 2.3093 |
| (0.25, 0.333, 0.5) | 0.4643 | 0.6949 | 0.7566 | 2.2439 | 2.2719 | 2.3093 |
| (0.25, 0.333, −0.25) | 0.4643 | 0.6948 | 0.7566 | 2.2438 | 2.2718 | 2.3092 |
| (0.25, −0.333, 0) | 0.4705 | 0.6961 | 0.7566 | 2.2440 | 2.2679 | 2.3106 |
| (0.25, −0.333, 0.25) | 0.4706 | 0.6962 | 0.7565 | 2.2441 | 2.2679 | 2.3106 |
| (0.25, −0.333, 0.5) | 0.4705 | 0.6962 | 0.7565 | 2.2440 | 2.2679 | 2.3106 |
| (0.25, −0.333, −0.25) | 0.4705 | 0.6961 | 0.7565 | 2.2440 | 2.2679 | 2.3106 |
| (0.125, 0.167, 0) | 0.4649 | 0.6967 | 0.7514 | 2.2442 | 2.2750 | 2.3109 |
| (0.125, 0.167, 0.5) | 0.4649 | 0.6967 | 0.7512 | 2.2442 | 2.2749 | 2.3109 |
| (0.125, −0.167, 0.25) | 0.4702 | 0.6975 | 0.7512 | 2.2442 | 2.2723 | 2.3118 |
| (0.125, −0.167, 0.5) | 0.4702 | 0.6975 | 0.7512 | 2.2442 | 2.2723 | 2.3118 |
| (0.125, −0.167, −0.25) | 0.4702 | 0.6975 | 0.7512 | 2.2442 | 2.2723 | 2.3118 |
| (0.125, 0.167, 0.25) | 0.4649 | 0.6967 | 0.7513 | 2.2443 | 2.2749 | 2.3109 |
| (0.125, 0.167, −0.25) | 0.4649 | 0.6967 | 0.7513 | 2.2443 | 2.2750 | 2.3109 |
| (0.125, −0.167, 0) | 0.4702 | 0.6976 | 0.7512 | 2.2443 | 2.2723 | 2.3119 |
| (0, 0, 0) | 0.4655 | 0.6974 | 0.7488 | 2.2450 | 2.2757 | 2.3118 |
| (0, 0, 0.25) | 0.4654 | 0.6974 | 0.7487 | 2.2450 | 2.2758 | 2.3117 |
| (0, 0, 0.5) | 0.4653 | 0.6974 | 0.7486 | 2.2450 | 2.2758 | 2.3116 |
| (0.125, 0, 0) | 0.4667 | 0.6969 | 0.7514 | 2.2470 | 2.2727 | 2.3120 |
| (0.125, 0, 0.25) | 0.4666 | 0.6968 | 0.7513 | 2.2470 | 2.2727 | 2.3120 |
| (0.125, 0, 0.5) | 0.4666 | 0.6968 | 0.7513 | 2.2470 | 2.2728 | 2.3119 |
| (0.125, 0, −0.25) | 0.4667 | 0.6968 | 0.7514 | 2.2470 | 2.2728 | 2.3119 |

BoltzTraP2 returned 0.7657 eV for the valence band's top and 2.2340 eV for the conduction band's bottom. Their difference is a gap of 1.468 eV, against 0.914 eV in the run that relaxed the cell, which had rVV10 and other settings, and no Hubbard term. The gap is left as it is, with no hybrid's correction.

A series can swing between its points, so 40 further k-points beside the edges were calculated and kept out of the fit:

| k | V1 calculated | V1 fitted | C1 calculated | C1 fitted |
| --- | --- | --- | --- | --- |
| (0.009, 0.495, 0.011) | 0.7488 | 0.7487 | 2.2340 | 2.2340 |
| (0.006, −0.474, −0.028) | 0.7488 | 0.7487 | 2.2341 | 2.2341 |
| (−0.024, −0.484, 0.071) | 0.7488 | 0.7488 | 2.2342 | 2.2341 |
| (−0.044, −0.432, −0.057) | 0.7490 | 0.7490 | 2.2348 | 2.2348 |
| (0.009, 0.495, 0.261) | 0.7487 | 0.7487 | 2.2340 | 2.2340 |
| (0.006, −0.474, 0.222) | 0.7487 | 0.7487 | 2.2341 | 2.2341 |
| (−0.024, −0.484, 0.321) | 0.7488 | 0.7488 | 2.2342 | 2.2341 |
| (−0.044, −0.432, 0.193) | 0.7490 | 0.7490 | 2.2349 | 2.2348 |
| (0.009, 0.495, −0.489) | 0.7487 | 0.7486 | 2.2340 | 2.2340 |
| (0.006, −0.474, 0.472) | 0.7486 | 0.7486 | 2.2341 | 2.2341 |
| (−0.024, −0.484, −0.429) | 0.7487 | 0.7487 | 2.2342 | 2.2341 |
| (−0.044, −0.432, 0.443) | 0.7490 | 0.7490 | 2.2349 | 2.2348 |
| (0.134, 0.495, 0.011) | 0.7512 | 0.7512 | 2.2366 | 2.2365 |
| (0.131, −0.474, −0.028) | 0.7511 | 0.7511 | 2.2365 | 2.2365 |
| (0.101, −0.484, 0.071) | 0.7501 | 0.7502 | 2.2355 | 2.2355 |
| (0.081, −0.432, −0.057) | 0.7497 | 0.7497 | 2.2354 | 2.2354 |
| (0.134, 0.495, 0.261) | 0.7512 | 0.7512 | 2.2366 | 2.2366 |
| (0.131, −0.474, 0.222) | 0.7511 | 0.7511 | 2.2365 | 2.2366 |
| (0.101, −0.484, 0.321) | 0.7501 | 0.7502 | 2.2356 | 2.2356 |
| (0.081, −0.432, 0.193) | 0.7496 | 0.7497 | 2.2354 | 2.2354 |
| (−0.491, −0.005, 0.011) | 0.7656 | 0.7657 | 2.2543 | 2.2543 |
| (−0.493, 0.026, −0.028) | 0.7656 | 0.7657 | 2.2544 | 2.2544 |
| (0.476, 0.016, 0.071) | 0.7656 | 0.7656 | 2.2544 | 2.2545 |
| (0.456, 0.068, −0.057) | 0.7652 | 0.7653 | 2.2548 | 2.2552 |
| (−0.491, −0.005, 0.261) | 0.7656 | 0.7656 | 2.2543 | 2.2543 |
| (−0.493, 0.026, 0.222) | 0.7656 | 0.7656 | 2.2544 | 2.2544 |
| (0.476, 0.016, 0.321) | 0.7655 | 0.7655 | 2.2545 | 2.2545 |
| (0.456, 0.068, 0.193) | 0.7652 | 0.7651 | 2.2548 | 2.2552 |
| (−0.491, −0.005, −0.489) | 0.7656 | 0.7656 | 2.2544 | 2.2543 |
| (−0.493, 0.026, 0.472) | 0.7656 | 0.7656 | 2.2544 | 2.2544 |
| (0.476, 0.016, −0.429) | 0.7655 | 0.7655 | 2.2545 | 2.2546 |
| (0.456, 0.068, 0.443) | 0.7652 | 0.7651 | 2.2549 | 2.2552 |
| (−0.491, 0.162, 0.011) | 0.7652 | 0.7652 | 2.2546 | 2.2546 |
| (−0.493, 0.193, −0.028) | 0.7650 | 0.7650 | 2.2541 | 2.2541 |
| (0.476, 0.183, 0.071) | 0.7650 | 0.7650 | 2.2541 | 2.2541 |
| (0.456, 0.235, −0.057) | 0.7644 | 0.7645 | 2.2526 | 2.2527 |
| (−0.491, 0.162, 0.261) | 0.7650 | 0.7650 | 2.2546 | 2.2545 |
| (−0.493, 0.193, 0.222) | 0.7649 | 0.7649 | 2.2541 | 2.2540 |
| (0.476, 0.183, 0.321) | 0.7649 | 0.7649 | 2.2541 | 2.2541 |
| (0.456, 0.235, 0.193) | 0.7645 | 0.7645 | 2.2526 | 2.2527 |

Over all the bands, weighted by how near each level is to its edge, the root mean square miss is 0.1 meV. The series doesn't overshoot the calculated edges.

### Valleys and band edges

A valley is a minimum of a band's distance from the gap. Minima with a barrier of under 15 meV between them count as one valley, which is placed at a point of symmetry if it holds one, and its depth is that of its lowest point. These lie within 0.3 eV of their edge. Copies are those that symmetry makes, less any that are joined in that way, and more copies or bands hold more carriers at the same energy. Each band here holds one electron to a cell, since the two spins are counted apart.

| Carriers | k | Depth (eV) | Copies | Bands |
| --- | --- | --- | --- | --- |
| holes | (0.5, 0, 0) | 0.000 | 1 | 1 |
| holes | (0, 0.5, 0) | 0.067 | 1 | 1 |
| holes | (0.5, 0, 0) | 0.294 | 1 | 1 |
| electrons | (0, 0.5, 0) | 0.000 | 1 | 1 |
| electrons | (0.5, 0, 0) | 0.024 | 1 | 1 |
| electrons | (0.5, 0.5, 0) | 0.074 | 1 | 1 |
| electrons | (0.5, 0, 0.5) | 0.220 | 1 | 1 |

The highest valence band is 0.02 eV wide among the calculated points, and the lowest conduction band 0.02 eV.

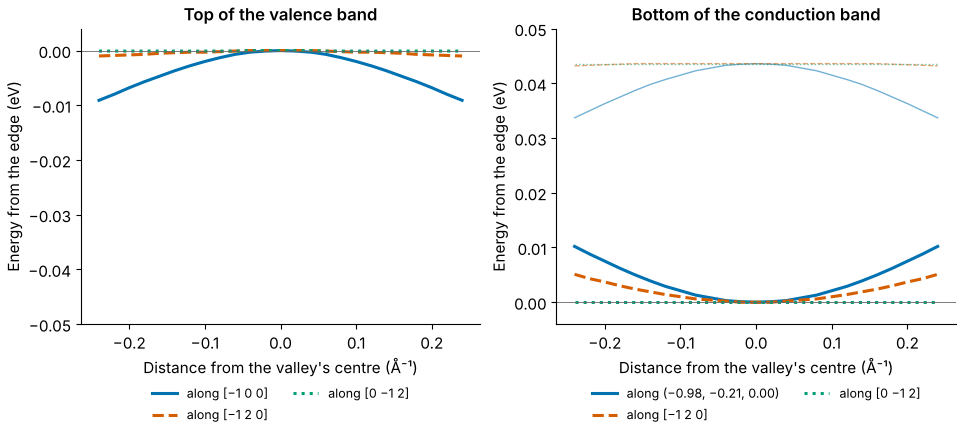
The interpolated bands of Ca3Cr2Ga2O3F18 (S41) near each edge, in r²SCAN+U, along the three principal axes of that side's conductivity. Thick lines are the band at the edge, and thin ones any of the next three that come into view. The two panels have their own scales.

The band at the holes' edge, in eV from that edge, through k = (0.5, 0, 0):

| Distance (Å⁻¹) | Along [−1 0 0] | Along [−1 2 0] | Along [0 −1 2] |
| --- | --- | --- | --- |
| −0.24 | −0.0091 | −0.0010 | −0.0001 |
| −0.22 | −0.0080 | −0.0009 | −0.0001 |
| −0.20 | −0.0068 | −0.0008 | −0.0001 |
| −0.18 | −0.0057 | −0.0007 | −0.0001 |
| −0.16 | −0.0047 | −0.0005 | −0.0001 |
| −0.14 | −0.0037 | −0.0004 | −0.0001 |
| −0.12 | −0.0028 | −0.0003 | −0.0001 |
| −0.10 | −0.0020 | −0.0003 | −0.0001 |
| −0.08 | −0.0013 | −0.0002 | −0.0001 |
| −0.06 | −0.0007 | −0.0001 | −0.0001 |
| −0.04 | −0.0003 | 0.0000 | 0.0000 |
| −0.02 | −0.0001 | 0.0000 | 0.0000 |
| 0.00 | 0.0000 | 0.0000 | 0.0000 |
| 0.02 | −0.0001 | 0.0000 | 0.0000 |
| 0.04 | −0.0003 | 0.0000 | 0.0000 |
| 0.06 | −0.0007 | −0.0001 | −0.0001 |
| 0.08 | −0.0013 | −0.0002 | −0.0001 |
| 0.10 | −0.0020 | −0.0003 | −0.0001 |
| 0.12 | −0.0028 | −0.0003 | −0.0001 |
| 0.14 | −0.0037 | −0.0004 | −0.0001 |
| 0.16 | −0.0047 | −0.0005 | −0.0001 |
| 0.18 | −0.0057 | −0.0007 | −0.0001 |
| 0.20 | −0.0068 | −0.0008 | −0.0001 |
| 0.22 | −0.0080 | −0.0009 | −0.0001 |
| 0.24 | −0.0091 | −0.0010 | −0.0001 |

Its rise is its mean move away from the gap at ±0.04 Å⁻¹, and a parabola has m/mₑ = 3.81 eV Å² × k² over that rise. These masses are the fitted series' at this one point, and the next section's average over all the warm carriers.

| Along | Rise (meV) | Mass (mₑ) |
| --- | --- | --- |
| [−1 0 0] | 0.30 | 20 |
| [−1 2 0] | 0.00 | flat |
| [0 −1 2] | 0.00 | flat |

The band at the electrons' edge, in eV from that edge, through k = (0, 0.5, 0):

| Distance (Å⁻¹) | Along (−0.98, −0.21, 0.00) | Along [−1 2 0] | Along [0 −1 2] |
| --- | --- | --- | --- |
| −0.24 | 0.0102 | 0.0051 | 0.0000 |
| −0.22 | 0.0088 | 0.0043 | 0.0000 |
| −0.20 | 0.0075 | 0.0037 | 0.0000 |
| −0.18 | 0.0062 | 0.0030 | 0.0000 |
| −0.16 | 0.0050 | 0.0024 | 0.0000 |
| −0.14 | 0.0039 | 0.0019 | 0.0000 |
| −0.12 | 0.0029 | 0.0014 | 0.0000 |
| −0.10 | 0.0021 | 0.0010 | 0.0000 |
| −0.08 | 0.0013 | 0.0006 | 0.0000 |
| −0.06 | 0.0008 | 0.0004 | 0.0000 |
| −0.04 | 0.0003 | 0.0002 | 0.0000 |
| −0.02 | 0.0001 | 0.0000 | 0.0000 |
| 0.00 | 0.0000 | 0.0000 | 0.0000 |
| 0.02 | 0.0001 | 0.0000 | 0.0000 |
| 0.04 | 0.0003 | 0.0002 | 0.0000 |
| 0.06 | 0.0008 | 0.0004 | 0.0000 |
| 0.08 | 0.0013 | 0.0006 | 0.0000 |
| 0.10 | 0.0021 | 0.0010 | 0.0000 |
| 0.12 | 0.0029 | 0.0014 | 0.0000 |
| 0.14 | 0.0039 | 0.0019 | 0.0000 |
| 0.16 | 0.0050 | 0.0024 | 0.0000 |
| 0.18 | 0.0062 | 0.0030 | 0.0000 |
| 0.20 | 0.0075 | 0.0037 | 0.0000 |
| 0.22 | 0.0088 | 0.0043 | 0.0000 |
| 0.24 | 0.0102 | 0.0051 | 0.0000 |

Its rises and masses are found in the same way.

| Along | Rise (meV) | Mass (mₑ) |
| --- | --- | --- |
| (−0.98, −0.21, 0.00) | 0.30 | 20 |
| [−1 2 0] | 0.20 | flat |
| [0 −1 2] | 0.00 | flat |

### Effective masses

The mass that counts for conduction averages over every valley and band that the carriers occupy. With one time τ between collisions, σ = ne²τ/m, so the calculated σ/τ and n give the tensor 1/m without any knowledge of τ.

For holes at 300 K, BoltzTraP2 returned these densities and conductivities, with σ/τ in 10¹⁶ S/(m s):

| Fermi level into the band (eV) | Holes per cm³ | xx | xy | xz | yy | yz | zz |
| --- | --- | --- | --- | --- | --- | --- | --- |
| −0.290 | 1.40×10¹⁶ | 0.0003 | 0.0000 | 0.0000 | 0.0000 | 0.0000 | 0.0000 |
| −0.270 | 3.03×10¹⁶ | 0.0006 | 0.0000 | 0.0000 | 0.0000 | 0.0000 | 0.0000 |
| −0.250 | 6.57×10¹⁶ | 0.0013 | 0.0000 | 0.0000 | 0.0000 | 0.0000 | 0.0000 |
| −0.230 | 1.42×10¹⁷ | 0.0028 | 0.0000 | 0.0000 | 0.0000 | 0.0000 | 0.0000 |
| −0.210 | 3.08×10¹⁷ | 0.0060 | 0.0000 | 0.0000 | 0.0000 | 0.0000 | 0.0000 |
| −0.190 | 6.68×10¹⁷ | 0.0130 | 0.0000 | 0.0000 | 0.0001 | 0.0000 | 0.0000 |
| −0.170 | 1.45×10¹⁸ | 0.0281 | 0.0001 | 0.0000 | 0.0002 | 0.0000 | 0.0000 |
| −0.150 | 3.14×10¹⁸ | 0.0607 | 0.0002 | 0.0000 | 0.0005 | 0.0000 | 0.0000 |
| −0.130 | 6.78×10¹⁸ | 0.1309 | 0.0004 | 0.0000 | 0.0011 | 0.0000 | 0.0000 |
| −0.110 | 1.46×10¹⁹ | 0.2807 | 0.0009 | 0.0000 | 0.0023 | 0.0000 | 0.0001 |
| −0.090 | 3.13×10¹⁹ | 0.5943 | 0.0018 | 0.0000 | 0.0049 | 0.0000 | 0.0002 |
| −0.070 | 6.63×10¹⁹ | 1.2251 | 0.0036 | 0.0001 | 0.0101 | 0.0000 | 0.0004 |

Between those rows, the 1.0×10¹⁷ holes per cm³ of a net doping of 10¹⁷ have this σ/τ, in the same unit:

```
    0.001941     0.000006     0.000000
    0.000006     0.000016     0.000000
    0.000000     0.000000     0.000001
```

Dividing by ne²/mₑ = 0.2818, also in that unit, gives 1/m in 1/mₑ:

```
    0.00689     0.00002     0.00000
    0.00002     0.00006     0.00000
    0.00000     0.00000     0.00000
```

Its principal masses are over 30 along [1 0 0], over 30 along [−1 2 0] and over 30 along [0 −1 2]. The conductivity mass of grains side by side is their harmonic mean, 432 mₑ, which says only that the band is flat and its carriers are localised. The Fermi level lies 0.239 eV from the edge, inside the gap, where one parabolic band of free electrons would hold 2.41×10¹⁵ per cm³. The density-of-states mass is therefore (1.00×10¹⁷/2.41×10¹⁵)^(2/3) = 12.0 mₑ.

With four different tenths of the k-points left out of the fit, though never the two at the edges, the conductivity mass is 431.9, 432.3, 432.2 and 432.0. Its largest change, 0.38 mₑ, is taken as the error from the sampling.

For electrons at 300 K, BoltzTraP2 returned these densities and conductivities, with σ/τ in 10¹⁶ S/(m s):

| Fermi level into the band (eV) | Electrons per cm³ | xx | xy | xz | yy | yz | zz |
| --- | --- | --- | --- | --- | --- | --- | --- |
| −0.298 | 1.23×10¹⁶ | 0.0002 | 0.0000 | 0.0000 | 0.0001 | 0.0000 | 0.0000 |
| −0.278 | 2.67×10¹⁶ | 0.0005 | 0.0001 | 0.0000 | 0.0002 | 0.0000 | 0.0000 |
| −0.258 | 5.78×10¹⁶ | 0.0010 | 0.0001 | 0.0000 | 0.0004 | 0.0000 | 0.0000 |
| −0.238 | 1.25×10¹⁷ | 0.0022 | 0.0003 | 0.0000 | 0.0008 | 0.0000 | 0.0000 |
| −0.218 | 2.72×10¹⁷ | 0.0048 | 0.0007 | 0.0000 | 0.0018 | 0.0000 | 0.0000 |
| −0.198 | 5.89×10¹⁷ | 0.0103 | 0.0014 | 0.0000 | 0.0038 | 0.0000 | 0.0000 |
| −0.178 | 1.28×10¹⁸ | 0.0224 | 0.0031 | 0.0000 | 0.0083 | 0.0000 | 0.0000 |
| −0.158 | 2.76×10¹⁸ | 0.0485 | 0.0068 | 0.0000 | 0.0181 | 0.0000 | 0.0000 |
| −0.138 | 5.98×10¹⁸ | 0.1048 | 0.0146 | 0.0000 | 0.0390 | 0.0000 | 0.0000 |
| −0.118 | 1.29×10¹⁹ | 0.2258 | 0.0314 | 0.0000 | 0.0840 | 0.0000 | 0.0001 |
| −0.098 | 2.78×10¹⁹ | 0.4833 | 0.0670 | 0.0000 | 0.1794 | 0.0000 | 0.0001 |
| −0.078 | 5.95×10¹⁹ | 1.0200 | 0.1405 | 0.0000 | 0.3771 | 0.0000 | 0.0002 |

Between those rows, the 1.0×10¹⁷ electrons per cm³ of a net doping of 10¹⁷ have this σ/τ, in the same unit:

```
    0.001756     0.000245     0.000000
    0.000245     0.000654     0.000000
    0.000000     0.000000     0.000000
```

Dividing by ne²/mₑ = 0.2818, also in that unit, gives 1/m in 1/mₑ:

```
    0.00623     0.00087     0.00000
    0.00087     0.00232     0.00000
    0.00000     0.00000     0.00000
```

Its principal masses are over 30 along (0.98, 0.21, 0.00), over 30 along [−1 2 0] and over 30 along [0 −1 2]. The conductivity mass of grains side by side is their harmonic mean, 351 mₑ, which says only that the band is flat and its carriers are localised. The Fermi level lies 0.244 eV from the edge, inside the gap, where one parabolic band of free electrons would hold 1.99×10¹⁵ per cm³. The density-of-states mass is therefore (1.00×10¹⁷/1.99×10¹⁵)^(2/3) = 13.6 mₑ.

With four different tenths of the k-points left out of the fit, though never the two at the edges, the conductivity mass is 352.8, 350.4, 351.1 and 350.4. Its largest change, 2.2 mₑ, is taken as the error from the sampling. BoltzTraP2's four fits and sums, for both carriers, took 9 s on 4 CPUs (AMD EPYC).

Hotter carriers reach further from the edge, where a band is no longer a parabola and other valleys begin:

| Carriers | T (K) | Lightest | Middle | Heaviest | Conductivity mass | Density-of-states mass |
| --- | --- | --- | --- | --- | --- | --- |
| holes | 300 | over 30 | over 30 | over 30 | over 30 | 12.0 |
| holes | 600 | over 30 | over 30 | over 30 | over 30 | 7.52 |
| holes | 900 | over 30 | over 30 | over 30 | over 30 | 5.73 |
| electrons | 300 | over 30 | over 30 | over 30 | over 30 | 13.6 |
| electrons | 600 | over 30 | over 30 | over 30 | over 30 | 9.37 |
| electrons | 900 | over 30 | over 30 | over 30 | over 30 | 7.22 |

### The undoped crystal

A band holds carriers as N = 2(m kT/2πħ²)^(3/2) levels at its edge would, with m the density-of-states mass above. Heat then excites nᵢ = √(N_c N_v) exp(−E_g/2kT) of each kind. The gap is 1.468 eV, as these bands have it, and is kept at its value for atoms at rest.

| T (K) | N_c (per cm³) | N_v (per cm³) | E_g/2kT | nᵢ (per cm³) | Fermi level above the valence top (eV) |
| --- | --- | --- | --- | --- | --- |
| 300 | 1.26×10²¹ | 1.04×10²¹ | 28.40 | 5.32×10⁸ | 0.732 |
| 600 | 2.04×10²¹ | 1.46×10²¹ | 14.20 | 1.18×10¹⁵ | 0.726 |
| 900 | 2.53×10²¹ | 1.79×10²¹ | 9.47 | 1.65×10¹⁷ | 0.721 |

### Limits

A mass's error bar is its largest change when a tenth of the k-points is left out of the fit. That covers the sampling alone, and not the functional or the model. Any open shell's filling is the one in which the run settled, and wasn't compared with others. No Boltzmann mobility is given. Moments that heat has disordered would scatter the carriers and change their bands, which this calculation leaves out. Whether the crystal can be doped is a question for its defects.

## Thermoelectric transport in Ca3Cr2Ga2O3F18 (S41)

The bands are VASP's, in r²SCAN, with a Hubbard U where the polymorph has one.

The values are those of state S41, which stands for the polymorph. The bands, and any rates of scattering, are those of the calculation of the carriers.

### From the bands alone

The Seebeck coefficient S is the mean entropy that a carrier takes with it, over its charge. It depends on how the time between collisions changes with energy, and not on its size, so with few carriers, all of one kind, the bands nearly settle it. Rigid bands are filled to each doping. Two simple models show how much it hangs on the scattering: one time for all carriers, and a rate in proportion to the density of states, as sound waves give. σ/τ is the conductivity for each second of that one time. A mean S is tr(σS)/tr σ, in which each direction counts by its conductivity, so off-diagonal terms can put it outside the three entries shown. The second model's rate can turn the sign of S, which is that model's doing and no prediction. Where heat excites about as many carriers as the doping gives, electrons and holes cancel in S, which then hangs on the gap and on the ratio of their times.

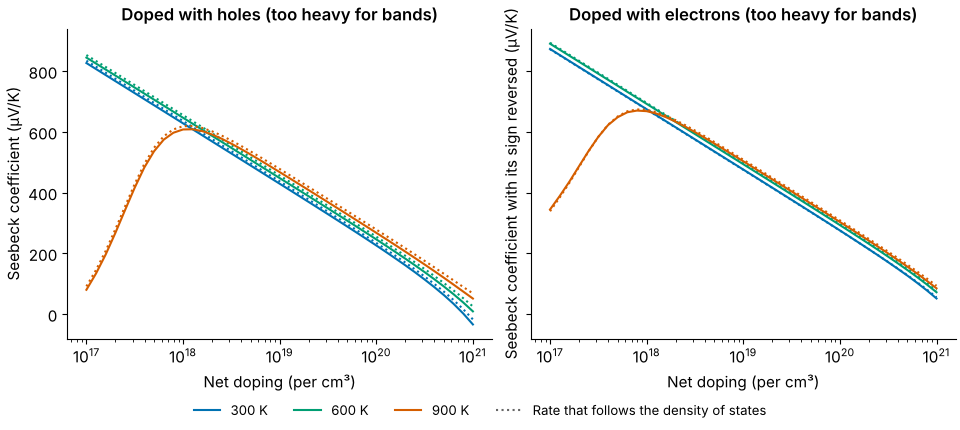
The Seebeck coefficient of Ca3Cr2Ga2O3F18 (S41) from its bands alone, for grains side by side. Solid lines give every carrier the same time between collisions, and dotted ones a rate of scattering in proportion to the density of states. Where the carriers are too heavy for bands, the values are only formal.

With holes, which are too heavy for band transport, so that these are formal values, BoltzTraP2's sums give the following, with S in μV/K:

| T (K) | Net doping per cm³ | Fermi level into the band (eV) | S xx | S yy | S zz | Mean S | Mean S in the second model | σ/τ (S/(m s)) |
| --- | --- | --- | --- | --- | --- | --- | --- | --- |
| 300 | 10¹⁷ | −0.239 | +827 | +841 | +832 | +827 | +835 | 6.52×10¹² |
| 300 | 3×10¹⁷ | −0.211 | +732 | +746 | +737 | +732 | +740 | 1.96×10¹³ |
| 300 | 10¹⁸ | −0.180 | +628 | +643 | +633 | +628 | +636 | 6.52×10¹³ |
| 300 | 3×10¹⁸ | −0.151 | +534 | +548 | +539 | +534 | +541 | 1.95×10¹⁴ |
| 300 | 10¹⁹ | −0.120 | +430 | +444 | +435 | +430 | +437 | 6.48×10¹⁴ |
| 300 | 3×10¹⁹ | −0.091 | +334 | +349 | +339 | +334 | +342 | 1.91×10¹⁵ |
| 300 | 10²⁰ | −0.059 | +226 | +245 | +233 | +226 | +235 | 6.05×10¹⁵ |
| 300 | 3×10²⁰ | −0.026 | +120 | +149 | +131 | +120 | +130 | 1.53×10¹⁶ |
| 300 | 10²¹ | +0.022 | −35 | +58 | +7 | −34 | −17 | 2.29×10¹⁶ |
| 600 | 10¹⁷ | −0.496 | +844 | +918 | +860 | +845 | +853 | 2.80×10¹² |
| 600 | 3×10¹⁷ | −0.439 | +750 | +833 | +765 | +751 | +759 | 8.40×10¹² |
| 600 | 10¹⁸ | −0.377 | +646 | +730 | +662 | +647 | +655 | 2.80×10¹³ |
| 600 | 3×10¹⁸ | −0.320 | +551 | +635 | +567 | +552 | +561 | 8.39×10¹³ |
| 600 | 10¹⁹ | −0.258 | +447 | +532 | +463 | +448 | +457 | 2.78×10¹⁴ |
| 600 | 3×10¹⁹ | −0.200 | +352 | +438 | +368 | +353 | +361 | 8.24×10¹⁴ |
| 600 | 10²⁰ | −0.136 | +245 | +336 | +262 | +246 | +255 | 2.62×10¹⁵ |
| 600 | 3×10²⁰ | −0.074 | +142 | +247 | +162 | +144 | +154 | 6.84×10¹⁵ |
| 600 | 10²¹ | +0.011 | +6 | +178 | +41 | +9 | +25 | 1.27×10¹⁶ |
| 900 | 10¹⁷ | −0.698 | +195 | −675 | +333 | +80 | +92 | 6.48×10¹² |
| 900 | 3×10¹⁷ | −0.657 | +470 | −446 | +562 | +400 | +413 | 7.88×10¹² |
| 900 | 10¹⁸ | −0.579 | +616 | +347 | +654 | +608 | +619 | 1.77×10¹³ |
| 900 | 3×10¹⁸ | −0.495 | +562 | +704 | +588 | +565 | +576 | 5.04×10¹³ |
| 900 | 10¹⁹ | −0.402 | +463 | +676 | +488 | +468 | +478 | 1.66×10¹⁴ |
| 900 | 3×10¹⁹ | −0.316 | +368 | +589 | +393 | +373 | +384 | 4.93×10¹⁴ |
| 900 | 10²⁰ | −0.221 | +263 | +489 | +289 | +268 | +279 | 1.58×10¹⁵ |
| 900 | 3×10²⁰ | −0.129 | +162 | +404 | +192 | +169 | +180 | 4.22×10¹⁵ |
| 900 | 10²¹ | −0.009 | +38 | +332 | +84 | +51 | +68 | 8.92×10¹⁵ |

With four different tenths of the k-points left out of the fit, the mean S at 300 K and 10¹⁹ holes per cm³ is +429.6, +429.6, +429.6 and +429.6.

With electrons, which are too heavy for band transport, so that these are formal values, BoltzTraP2's sums give the following, with S in μV/K:

| T (K) | Net doping per cm³ | Fermi level into the band (eV) | S xx | S yy | S zz | Mean S | Mean S in the second model | σ/τ (S/(m s)) |
| --- | --- | --- | --- | --- | --- | --- | --- | --- |
| 300 | 10¹⁷ | −0.244 | −879 | −863 | −885 | −873 | −872 | 8.04×10¹² |
| 300 | 3×10¹⁷ | −0.216 | −784 | −768 | −790 | −779 | −778 | 2.41×10¹³ |
| 300 | 10¹⁸ | −0.185 | −680 | −664 | −687 | −675 | −674 | 8.03×10¹³ |
| 300 | 3×10¹⁸ | −0.156 | −586 | −570 | −592 | −580 | −579 | 2.41×10¹⁴ |
| 300 | 10¹⁹ | −0.125 | −482 | −466 | −488 | −476 | −475 | 8.00×10¹⁴ |
| 300 | 3×10¹⁹ | −0.096 | −387 | −370 | −393 | −381 | −380 | 2.38×10¹⁵ |
| 300 | 10²⁰ | −0.064 | −281 | −265 | −288 | −276 | −275 | 7.67×10¹⁵ |
| 300 | 3×10²⁰ | −0.034 | −182 | −165 | −190 | −176 | −177 | 2.09×10¹⁶ |
| 300 | 10²¹ | +0.007 | −57 | −40 | −74 | −52 | −56 | 4.83×10¹⁶ |
| 600 | 10¹⁷ | −0.513 | −893 | −886 | −905 | −891 | −894 | 3.63×10¹² |
| 600 | 3×10¹⁷ | −0.456 | −799 | −791 | −811 | −796 | −799 | 1.09×10¹³ |
| 600 | 10¹⁸ | −0.394 | −695 | −687 | −708 | −692 | −696 | 3.63×10¹³ |
| 600 | 3×10¹⁸ | −0.337 | −600 | −593 | −613 | −598 | −601 | 1.09×10¹⁴ |
| 600 | 10¹⁹ | −0.275 | −496 | −489 | −509 | −494 | −497 | 3.62×10¹⁴ |
| 600 | 3×10¹⁹ | −0.218 | −401 | −394 | −414 | −399 | −402 | 1.08×10¹⁵ |
| 600 | 10²⁰ | −0.154 | −296 | −288 | −309 | −293 | −297 | 3.50×10¹⁵ |
| 600 | 3×10²⁰ | −0.094 | −197 | −189 | −211 | −194 | −198 | 9.71×10¹⁵ |
| 600 | 10²¹ | −0.019 | −74 | −68 | −93 | −72 | −78 | 2.40×10¹⁶ |
| 900 | 10¹⁷ | −0.724 | −237 | −761 | −99 | −345 | −339 | 7.07×10¹² |
| 900 | 3×10¹⁷ | −0.684 | −513 | −760 | −431 | −574 | −574 | 9.64×10¹² |
| 900 | 10¹⁸ | −0.606 | −659 | −694 | −654 | −668 | −673 | 2.36×10¹³ |
| 900 | 3×10¹⁸ | −0.522 | −604 | −605 | −614 | −604 | −609 | 6.80×10¹³ |
| 900 | 10¹⁹ | −0.429 | −505 | −501 | −517 | −503 | −509 | 2.25×10¹⁴ |
| 900 | 3×10¹⁹ | −0.343 | −410 | −406 | −423 | −409 | −414 | 6.71×10¹⁴ |
| 900 | 10²⁰ | −0.248 | −305 | −301 | −318 | −304 | −309 | 2.18×10¹⁵ |
| 900 | 3×10²⁰ | −0.159 | −206 | −203 | −220 | −205 | −211 | 6.11×10¹⁵ |
| 900 | 10²¹ | −0.049 | −86 | −84 | −103 | −85 | −93 | 1.56×10¹⁶ |

With four different tenths of the k-points left out of the fit, the mean S at 300 K and 10¹⁹ electrons per cm³ is −476.1, −476.2, −476.2 and −476.2.

### Limits

The error bar on a Seebeck coefficient from the bands alone is its largest change when a tenth of the k-points is left out of the fit. That covers the sampling alone, and not the functional or the model. U − J is 2.2 eV on Cr d, as fixed by matching HSE06's moment in this compound. The moments were started parallel, as in the lowest of the calculated orders, and the cell ended with 12.0 μB. That state is kept at every temperature. That parts the two spins' edges by over 1.2 eV for holes and 1019 meV for electrons. Once heat disorders the moments both spins would count alike, which can double a band's effective density of states and add up to (k/e) ln 2 to the size of its Seebeck coefficient. Any open shell's filling is the one in which the run settled, and wasn't compared with others. No power factor is given. Moments that heat has disordered would scatter the carriers and change their bands, which this calculation leaves out. The holes are so heavy that they may hop, and the Seebeck coefficient of a band then doesn't apply. The electrons are so heavy that they may hop, and the Seebeck coefficient of a band then doesn't apply. The bands are taken as rigid, and as they are at 0 K. Whether the crystal can be doped so far, or survives these temperatures, isn't decided here.
